# Simulated properties of K3RbV8Ag3AuO24, polymorph S159

The nominal charges in K3RbV8Ag3AuO24 are K +1, Rb +1, V +5, Ag +1, Au +1 and O -2. A structure search gave the polymorphs and their orderings their names. “The learned potential” is the interatomic potential of that search. Our DFT code, like VASP, is a plane-wave DFT code. These logs supplement a report on the compound, whose other calculations supply the inputs that aren't derived here.

S159, an ordered state, as relaxed in r²SCAN+rVV10 with no U, in fractional coordinates:
Cm; a 14.966, b 10.940, c 9.761, α 90.0, β 130.7, γ 90.0
K 2a 0.878 0.500 0.549
K 2a 0.680 0.500 0.612
K 2a 0.654 0.000 0.465
Rb 2a 0.878 0.000 0.073
V 4b 0.622 0.289 0.206
V 4b 0.872 0.783 0.778
V 4b 0.879 0.719 0.294
V 4b 0.123 0.710 0.730
Ag 2a 0.058 0.500 0.989
Ag 2a 0.915 0.000 0.530
Ag 2a 0.614 0.500 0.931
Au 2a 0.369 0.000 0.104
O 4b 0.750 0.833 0.761
O 4b 0.004 0.848 0.982
O 4b 0.003 0.655 0.504
O 4b 0.608 0.641 0.745
O 4b 0.852 0.841 0.604
O 4b 0.880 0.366 0.779
O 4b 0.121 0.634 0.872
O 4b 0.255 0.843 0.256
O 4b 0.615 0.139 0.208
O 4b 0.373 0.816 0.116
O 4b 0.883 0.866 0.315
O 4b 0.613 0.651 0.349
Rb has 8 O at 2.75–3.16 Å; K has 6 or 8 O at 2.64–3.03 Å; V has 4 O at 1.62–1.82 Å; Ag has 4 or 6 O at 2.30–2.69 Å; Au has 2 O at 2.01 Å.
By those neighbours, no two Rb share an anion; the K polyhedra share edges with one another and form isolated groups; the V polyhedra share corners with one another and form chains; the Ag polyhedra share edges with one another and form isolated groups; no two Au share an anion. All the bonds between cations and anions together form a three-dimensional network.

A calculation below may use another cell or other axes, or relax the structure again.

## Charges and bonding of K3RbV8Ag3AuO24 in polymorph S159

It is one ordered structure, in space group Cm.

Bader's analysis divides space at the surfaces across which the electron density has no gradient, so that each nucleus has a basin. The basins were found in the density of all electrons, rebuilt from the projector-augmented waves, with the weights of Yu and Trinkle in critic2. The smooth valence density was then added up in them, since a grid can't resolve the cusps at the nuclei.

The cell has 40 atoms, and these vectors in Å, which fix the axes x, y and z and all fractional coordinates: a₁ = (7.4845, -5.4700, 0.0077); a₂ = (7.4845, 5.4700, 0.0077); a₃ = (1.1104, -5.4700, 7.4003). The density is that of r²SCAN+rVV10 in VASP at 600 eV, on a 3×2×3 mesh of k-points, and is tabulated on a grid of 144×144×144 points.

```
       N       E                     dE             d eps       ncg     rms          rms(c)
DAV:   1    -0.500284162326E+03   -0.50028E+03   -0.16150E+01  8136   0.418E+01    0.213E+01
DAV:   2    -0.499671390661E+03    0.61277E+00   -0.75333E+00  8040   0.466E+01    0.155E+01
DAV:   3    -0.498795230063E+03    0.87616E+00   -0.33442E+00  8240   0.321E+01    0.126E+01
DAV:   4    -0.498661125974E+03    0.13410E+00   -0.12670E+00  8264   0.129E+01    0.282E+00
DAV:   5    -0.498613393318E+03    0.47733E-01   -0.40951E-01  7832   0.880E+00    0.249E+00
DAV:   6    -0.498601391062E+03    0.12002E-01   -0.13105E-01  8272   0.479E+00    0.146E+00
DAV:   7    -0.498599785350E+03    0.16057E-02   -0.26032E-02  8272   0.183E+00    0.259E-01
DAV:   8    -0.498600159326E+03   -0.37398E-03   -0.81061E-03  8640   0.698E-01    0.370E-01
DAV:   9    -0.498600350436E+03   -0.19111E-03   -0.20991E-03  8512   0.406E-01    0.103E-01
DAV:  10    -0.498600443562E+03   -0.93126E-04   -0.87459E-04  8520   0.284E-01    0.109E-01
DAV:  11    -0.498600475735E+03   -0.32173E-04   -0.40731E-04  8344   0.174E-01    0.852E-02
DAV:  12    -0.498600487956E+03   -0.12221E-04   -0.17500E-04  6512   0.101E-01    0.744E-02
DAV:  13    -0.498600494351E+03   -0.63955E-05   -0.88315E-05  5424   0.753E-02
   1 F= -.49860049E+03 E0= -.49860049E+03  d E =-.305222E-83
```

This is critic2's table, with the atoms in order of atomic number. Volumes are in bohr³, each of 0.14818 Å³. The last column has the valence electrons in each basin, and the columns cp, ncp and mult, which label the sites, aren't used. Nor are Pop and Lap, the sums of the whole density and its Laplacian, which the cusps spoil.

```
* Integrated atomic properties
# Integrable properties 1 to 4
# Id   cp   ncp   Name  Z   mult     Volume            Pop             Lap          electrons
  1    1    1      O    8   --   1.08911920E+02  9.12052117E+00 -2.42057577E+00  7.13145683E+00
  2    2    2      O    8   --   1.02803263E+02  9.10373844E+00 -8.73971948E+00  7.12216571E+00
  3    3    1      O    8   --   1.08918177E+02  9.12053721E+00 -1.56815814E+00  7.13147288E+00
  4    4    3      O    8   --   1.08338227E+02  9.10002985E+00 -6.77689032E+00  7.11726536E+00
  5    5    4      O    8   --   1.00450335E+02  9.00617563E+00  1.68559369E+01  6.96863645E+00
  6    6    5      O    8   --   1.10095785E+02  8.94107174E+00 -9.62138887E-01  6.95513148E+00
  7    7    6      O    8   --   1.04698104E+02  8.95412957E+00  5.56689860E+00  6.95902484E+00
  8    8    7      O    8   --   1.14532687E+02  8.91782983E+00  2.78010041E+00  6.91638662E+00
  9    9    7      O    8   --   1.14523648E+02  8.91779405E+00  4.50659028E+00  6.91635081E+00
  10   10   6      O    8   --   1.04696466E+02  8.95412145E+00 -1.14707212E+00  6.95901675E+00
  11   11   5      O    8   --   1.10093027E+02  8.94105294E+00  3.81393550E+00  6.95511262E+00
  12   12   4      O    8   --   1.00449747E+02  9.00616652E+00  2.93282018E+00  6.96862734E+00
  13   13   8      O    8   --   1.04184550E+02  9.09715476E+00  1.01088182E+01  7.11154630E+00
  14   14   3      O    8   --   1.08335503E+02  9.10005079E+00 -6.77296010E+00  7.11728632E+00
  15   15   8      O    8   --   1.04182614E+02  9.09714995E+00  4.45425872E+00  7.11154147E+00
  16   16   2      O    8   --   1.02803444E+02  9.10374682E+00 -1.46058685E+01  7.12217412E+00
  17   17   9      O    8   --   1.04702227E+02  8.90960985E+00  7.57771876E-01  6.92741379E+00
  18   18   10     O    8   --   1.01814051E+02  8.91868955E+00 -5.41099280E+00  6.93366025E+00
  19   19   11     O    8   --   1.06383935E+02  8.87273846E+00 -7.21812403E+00  6.88354449E+00
  20   20   12     O    8   --   1.25669805E+02  8.94131078E+00  4.18897602E+00  6.95109241E+00
  21   21   12     O    8   --   1.25657735E+02  8.94128207E+00  2.32042292E+00  6.95106368E+00
  22   22   11     O    8   --   1.06384859E+02  8.87273593E+00 -6.89972680E+00  6.88354195E+00
  23   23   10     O    8   --   1.01811470E+02  8.91867426E+00 -1.39138377E+00  6.93364497E+00
  24   24   9      O    8   --   1.04705146E+02  8.90962633E+00 -1.79275543E+01  6.92743028E+00
  25   25   13     K    19  --   1.23348265E+02  1.77498633E+01 -7.06551147E+00  8.13047997E+00
  26   26   14     K    19  --   1.23636748E+02  1.82931916E+01 -1.08552996E+01  8.13383231E+00
  27   27   15     K    19  --   1.25989683E+02  1.83365988E+01 -2.45969997E+00  8.12818316E+00
  28   28   16     V    23  --   5.32355535E+01  2.06153364E+01  4.82245574E+00  1.07985675E+01
  29   29   17     V    23  --   5.34124261E+01  2.12105616E+01  6.38434155E+00  1.07979123E+01
  30   30   18     V    23  --   5.19793269E+01  2.21169288E+01  4.81328011E+00  1.07941059E+01
  31   31   19     V    23  --   5.39162551E+01  2.09767786E+01  4.79852142E+00  1.07990094E+01
  32   32   19     V    23  --   5.39152178E+01  2.09767672E+01  6.51192449E+00  1.07989980E+01
  33   33   18     V    23  --   5.19767435E+01  2.21169245E+01 -1.03859213E+00  1.07941015E+01
  34   34   17     V    23  --   5.34127803E+01  2.12105585E+01  7.79085992E+00  1.07979091E+01
  35   35   16     V    23  --   5.32328385E+01  2.06153315E+01  4.29180563E+00  1.07985626E+01
  36   36   20     Rb   37  --   1.61345495E+02  3.46825484E+01 -4.89726926E+00  8.11221300E+00
  37   37   21     Ag   47  --   1.22863088E+02  4.45873979E+01  1.18990483E+00  1.81601446E+01
  38   38   22     Ag   47  --   1.22997277E+02  4.45932233E+01  1.45561947E+00  1.81837052E+01
  39   39   23     Ag   47  --   1.27880858E+02  4.46621089E+01 -9.65134863E+00  1.82697638E+01
  40   40   24     Au   79  --   1.70147165E+02  9.43176781E+01  1.74636433E+01  1.85479234E+01
------------------------------------------------------------------------------------------------
  Sum                            4.08843645E+03  7.02827735E+02  1.39266376E-12  3.59999999E+02
```

critic2 took 14.2 s, reading the grids included, with 16 threads (AMD EPYC).

The basins hold 360.000 of the cell's 360 valence electrons, and fill 605.84 of its 605.84 Å³. An atom's charge is the valence count that the calculation gives it, less the electrons N in its basin. Its radius is that of a sphere of the basin's volume.

| Site | Atoms | Fractional position | Valence | N | Charge (e) | Volume (Å³) | Radius (Å) |
| --- | --- | --- | --- | --- | --- | --- | --- |
| K1 | 1 | 0.828 0.622 0.794 | 9 | 8.130 | +0.870 | 18.28 | 1.63 |
| K2 | 1 | 0.568 0.820 0.253 | 9 | 8.134 | +0.866 | 18.32 | 1.64 |
| K3 | 1 | 0.189 0.346 0.157 | 9 | 8.128 | +0.872 | 18.67 | 1.65 |
| Rb | 1 | 0.805 0.122 0.316 | 9 | 8.112 | +0.888 | 23.91 | 1.79 |
| V1 | 2 | 0.704 0.090 0.962 | 13 | 10.799 | +2.201 | 7.89 | 1.23 |
| V2 | 2 | 0.877 0.345 0.034 | 13 | 10.798 | +2.202 | 7.91 | 1.24 |
| V3 | 2 | 0.304 0.402 0.536 | 13 | 10.794 | +2.206 | 7.70 | 1.23 |
| V4 | 2 | 0.102 0.167 0.485 | 13 | 10.799 | +2.201 | 7.99 | 1.24 |
| Ag1 | 1 | 0.570 0.442 0.872 | 19 | 18.160 | +0.840 | 18.21 | 1.63 |
| Ag2 | 1 | 0.385 0.085 0.701 | 19 | 18.184 | +0.816 | 18.23 | 1.63 |
| Ag3 | 1 | 0.183 0.886 0.703 | 19 | 18.270 | +0.730 | 18.95 | 1.65 |
| Au | 1 | 0.264 0.631 0.367 | 19 | 18.548 | +0.452 | 25.21 | 1.82 |
| O1 | 2 | 0.823 0.416 0.260 | 6 | 7.131 | -1.131 | 16.14 | 1.57 |
| O2 | 2 | 0.870 0.148 0.974 | 6 | 7.122 | -1.122 | 15.23 | 1.54 |
| O3 | 2 | 0.154 0.342 0.497 | 6 | 7.117 | -1.117 | 16.05 | 1.56 |
| O4 | 2 | 0.505 0.750 0.528 | 6 | 6.969 | -0.969 | 14.89 | 1.53 |
| O5 | 2 | 0.089 0.307 0.900 | 6 | 6.955 | -0.955 | 16.31 | 1.57 |
| O6 | 2 | 0.467 0.754 0.019 | 6 | 6.959 | -0.959 | 15.51 | 1.55 |
| O7 | 2 | 0.883 0.245 0.631 | 6 | 6.916 | -0.916 | 16.97 | 1.59 |
| O8 | 2 | 0.842 0.902 0.746 | 6 | 7.112 | -1.112 | 15.44 | 1.54 |
| O9 | 2 | 0.546 0.246 0.979 | 6 | 6.927 | -0.927 | 15.52 | 1.55 |
| O10 | 2 | 0.073 0.811 0.371 | 6 | 6.934 | -0.934 | 15.09 | 1.53 |
| O11 | 2 | 0.434 0.251 0.550 | 6 | 6.883 | -0.883 | 15.76 | 1.56 |
| O12 | 2 | 0.914 0.737 0.124 | 6 | 6.951 | -0.951 | 18.62 | 1.64 |

For an error bar the charges were found again in r²SCAN with lighter settings: 500 eV, a 2×2×2 mesh, a grid of 120×120×120 points and no rVV10.

```
* Integrated atomic properties
# Integrable properties 1 to 4
# Id   cp   ncp   Name  Z   mult     Volume            Pop             Lap          electrons
  1    1    1      O    8   --   1.08717628E+02  9.17411130E+00  2.31799203E+00  7.12598837E+00
  2    2    2      O    8   --   1.02673626E+02  9.11060061E+00 -1.31943561E+00  7.11659876E+00
  3    3    1      O    8   --   1.08718034E+02  9.17409799E+00  2.82008020E+00  7.12597496E+00
  4    4    3      O    8   --   1.08189608E+02  9.08658779E+00  4.16382795E+00  7.11172204E+00
  5    5    4      O    8   --   1.00311946E+02  8.96274279E+00  3.06634804E+00  6.96386791E+00
  6    6    5      O    8   --   1.10092973E+02  8.94325378E+00 -5.23108144E-01  6.95149085E+00
  7    7    6      O    8   --   1.04527850E+02  8.91721560E+00 -1.35806970E+00  6.95361296E+00
  8    8    7      O    8   --   1.14557338E+02  8.87367592E+00 -1.38778129E+00  6.91221192E+00
  9    9    7      O    8   --   1.14532178E+02  8.87357377E+00 -5.14984206E+00  6.91210958E+00
  10   10   6      O    8   --   1.04524957E+02  8.91719610E+00 -2.10256677E+00  6.95359350E+00
  11   11   5      O    8   --   1.10080057E+02  8.94322288E+00 -7.58652945E+00  6.95145990E+00
  12   12   4      O    8   --   1.00304669E+02  8.96271099E+00 -8.04021337E-01  6.96383616E+00
  13   13   8      O    8   --   1.04011844E+02  9.07491197E+00  1.11149686E+01  7.10551854E+00
  14   14   3      O    8   --   1.08205746E+02  9.08670405E+00  9.09741040E-01  7.11183836E+00
  15   15   8      O    8   --   1.04009238E+02  9.07490761E+00  6.29221003E+00  7.10551456E+00
  16   16   2      O    8   --   1.02678534E+02  9.11058170E+00  9.66839813E+00  7.11657946E+00
  17   17   9      O    8   --   1.04549768E+02  8.90723053E+00 -1.29020988E+00  6.92278155E+00
  18   18   10     O    8   --   1.01891506E+02  8.92439145E+00 -1.36438180E+00  6.93044935E+00
  19   19   11     O    8   --   1.06181625E+02  9.03527460E+00  4.29265250E+00  6.87828755E+00
  20   20   12     O    8   --   1.25679028E+02  8.90674253E+00 -1.50553199E-01  6.94637733E+00
  21   21   12     O    8   --   1.25638412E+02  8.90663650E+00  3.02376935E+00  6.94627140E+00
  22   22   11     O    8   --   1.06174696E+02  9.03526054E+00  2.16151666E+00  6.87827371E+00
  23   23   10     O    8   --   1.01880263E+02  8.92433649E+00 -3.26378604E-02  6.93039430E+00
  24   24   9      O    8   --   1.04539405E+02  8.90719556E+00  3.17895378E+00  6.92274683E+00
  25   25   13     K    19  --   1.23492402E+02  1.75263561E+01  1.03529059E+00  8.13028656E+00
  26   26   14     K    19  --   1.23735841E+02  1.74526244E+01  3.99707329E+00  8.13382342E+00
  27   27   15     K    19  --   1.25991646E+02  1.74390658E+01 -2.50425339E+00  8.12699235E+00
  28   28   16     V    23  --   5.35377553E+01  2.01681225E+01 -5.05358001E-01  1.08142950E+01
  29   29   17     V    23  --   5.36941455E+01  1.99106371E+01 -1.85195652E-01  1.08133805E+01
  30   30   18     V    23  --   5.22887243E+01  2.08226453E+01 -3.04798349E+00  1.08105989E+01
  31   31   19     V    23  --   5.42254302E+01  2.02682205E+01 -3.46352799E-01  1.08145502E+01
  32   32   19     V    23  --   5.42252451E+01  2.02682139E+01  3.51422735E-01  1.08145436E+01
  33   33   18     V    23  --   5.22770309E+01  2.08226013E+01 -4.93434430E+00  1.08105561E+01
  34   34   17     V    23  --   5.37017863E+01  1.99106710E+01 -8.73321619E-02  1.08134144E+01
  35   35   16     V    23  --   5.35338860E+01  2.01681069E+01  1.20445209E+00  1.08142800E+01
  36   36   20     Rb   37  --   1.61282858E+02  3.45342036E+01 -4.30978664E+00  8.11071011E+00
  37   37   21     Ag   47  --   1.22892937E+02  4.50093125E+01  4.42028172E+00  1.81582826E+01
  38   38   22     Ag   47  --   1.23150393E+02  4.52917748E+01  1.47809482E+01  1.81828232E+01
  39   39   23     Ag   47  --   1.27872150E+02  4.46373581E+01 -2.97743339E+01  1.82690097E+01
  40   40   24     Au   79  --   1.69863291E+02  7.52871108E+01 -1.00358496E+01  1.85449539E+01
------------------------------------------------------------------------------------------------
  Sum                            4.08843645E+03  6.75350188E+02  2.00550687E-12  3.60000000E+02
```

critic2 took 4.1 s, reading the grids included, with 16 threads (Intel(R) Xeon(R) Processor).

Then they were found with those settings in the hybrid HSE06.

```
       N       E                     dE             d eps       ncg     rms          rms(c)
DAV:   1    -0.364817221409E+03   -0.36482E+03   -0.64886E+00  4590   0.311E+01    0.716E+00
DAV:   2    -0.364422639899E+03    0.39458E+00   -0.10045E+00  4800   0.124E+01    0.532E+00
DAV:   3    -0.364485581231E+03   -0.62941E-01   -0.56864E-01  4970   0.694E+00    0.484E+00
DAV:   4    -0.364468556999E+03    0.17024E-01   -0.94116E-02  4750   0.296E+00    0.369E+00
DAV:   5    -0.364466425935E+03    0.21311E-02   -0.61311E-02  4420   0.176E+00    0.286E+00
DAV:   6    -0.364468602272E+03   -0.21763E-02   -0.12095E-02  4030   0.967E-01    0.224E+00
DAV:   7    -0.364467434144E+03    0.11681E-02   -0.21859E-03  2200   0.682E-01    0.179E+00
DAV:   8    -0.364467579003E+03   -0.14486E-03   -0.15384E-03  1980   0.388E-01    0.144E+00
DAV:   9    -0.364467485222E+03    0.93780E-04   -0.98382E-04  1980   0.366E-01    0.111E+00
DAV:  10    -0.364467510971E+03   -0.25749E-04   -0.99335E-04  1960   0.230E-01    0.873E-01
DAV:  11    -0.364467538216E+03   -0.27245E-04   -0.51940E-04  1950   0.273E-01    0.688E-01
DAV:  12    -0.364467561435E+03   -0.23219E-04   -0.37045E-04  1740   0.187E-01    0.524E-01
DAV:  13    -0.364467584831E+03   -0.23396E-04   -0.26931E-04  1620   0.210E-01    0.394E-01
DAV:  14    -0.364467608904E+03   -0.24073E-04   -0.23622E-04  1620   0.158E-01
   1 F= -.36446761E+03 E0= -.36446761E+03  d E =-.970276E-25
```

```
* Integrated atomic properties
# Integrable properties 1 to 4
# Id   cp   ncp   Name  Z   mult     Volume            Pop             Lap          electrons
  1    1    1      O    8   --   1.08935685E+02  9.20291453E+00  2.50516200E+00  7.15461942E+00
  2    2    2      O    8   --   1.03053635E+02  9.13970553E+00 -1.22731723E+00  7.14573107E+00
  3    3    1      O    8   --   1.08927664E+02  9.20288402E+00  2.97293673E+00  7.15458917E+00
  4    4    3      O    8   --   1.08472161E+02  9.11578900E+00  4.78557165E+00  7.14047925E+00
  5    5    4      O    8   --   1.00611905E+02  8.98084853E+00  3.72501713E+00  6.98192972E+00
  6    6    5      O    8   --   1.10303150E+02  8.95770486E+00 -7.00182245E-01  6.96637102E+00
  7    7    6      O    8   --   1.04726474E+02  8.93225233E+00 -1.41274846E+00  6.96895758E+00
  8    8    7      O    8   --   1.14698417E+02  8.88540324E+00 -1.36697555E+00  6.92413115E+00
  9    9    7      O    8   --   1.14685473E+02  8.88533293E+00 -5.16882937E+00  6.92405974E+00
  10   10   6      O    8   --   1.04725761E+02  8.93226184E+00 -1.64058446E+00  6.96896579E+00
  11   11   5      O    8   --   1.10272573E+02  8.95762762E+00 -7.97653638E+00  6.96629302E+00
  12   12   4      O    8   --   1.00609931E+02  8.98084544E+00 -7.98680667E-01  6.98192616E+00
  13   13   8      O    8   --   1.04408015E+02  9.10482680E+00  1.14376288E+01  7.13509943E+00
  14   14   3      O    8   --   1.08487299E+02  9.11588839E+00  1.39714398E+00  7.14057971E+00
  15   15   8      O    8   --   1.04403275E+02  9.10481751E+00  6.43892024E+00  7.13509018E+00
  16   16   2      O    8   --   1.03042104E+02  9.13950280E+00  9.73781716E+00  7.14552875E+00
  17   17   9      O    8   --   1.04811032E+02  8.92267789E+00 -1.44924707E+00  6.93749101E+00
  18   18   10     O    8   --   1.02300034E+02  8.95000683E+00 -1.18516759E+00  6.95496675E+00
  19   19   11     O    8   --   1.06373315E+02  9.04938732E+00  4.54522184E+00  6.89047556E+00
  20   20   12     O    8   --   1.25839440E+02  8.92305138E+00 -1.95229000E-01  6.96271597E+00
  21   21   12     O    8   --   1.25803766E+02  8.92295019E+00  3.26751888E+00  6.96261424E+00
  22   22   11     O    8   --   1.06356979E+02  9.04934679E+00  2.26990621E+00  6.89043431E+00
  23   23   10     O    8   --   1.02302112E+02  8.95000672E+00  6.25638384E-02  6.95496647E+00
  24   24   9      O    8   --   1.04791585E+02  8.92255781E+00  2.21088229E+00  6.93737041E+00
  25   25   13     K    19  --   1.23456595E+02  1.75230416E+01  1.03710255E+00  8.12725794E+00
  26   26   14     K    19  --   1.23830686E+02  1.74492203E+01  3.84174486E+00  8.13101202E+00
  27   27   15     K    19  --   1.26059029E+02  1.74359444E+01 -2.26133729E+00  8.12421424E+00
  28   28   16     V    23  --   5.31282448E+01  2.01063098E+01 -7.34622671E-01  1.07536527E+01
  29   29   17     V    23  --   5.32904310E+01  1.98508396E+01 -3.20205141E-01  1.07522274E+01
  30   30   18     V    23  --   5.18451851E+01  2.07543401E+01 -3.61712985E+00  1.07460855E+01
  31   31   19     V    23  --   5.37818625E+01  2.02070329E+01 -7.07817425E-01  1.07529970E+01
  32   32   19     V    23  --   5.37916024E+01  2.02070643E+01  5.91904123E-02  1.07530282E+01
  33   33   18     V    23  --   5.18347331E+01  2.07543097E+01 -5.35489256E+00  1.07460558E+01
  34   34   17     V    23  --   5.32949415E+01  1.98508642E+01 -1.85873554E-01  1.07522528E+01
  35   35   16     V    23  --   5.31221078E+01  2.01062630E+01  8.95777330E-01  1.07536064E+01
  36   36   20     Rb   37  --   1.61116807E+02  3.45319757E+01 -4.46677281E+00  8.10832059E+00
  37   37   21     Ag   47  --   1.22647076E+02  4.50355155E+01  4.27068070E+00  1.81841678E+01
  38   38   22     Ag   47  --   1.22735661E+02  4.53108907E+01  1.49820186E+01  1.82014569E+01
  39   39   23     Ag   47  --   1.26928525E+02  4.46315070E+01 -2.99419641E+01  1.82632685E+01
  40   40   24     Au   79  --   1.68631175E+02  7.52662428E+01 -9.73069189E+00  1.85250109E+01
------------------------------------------------------------------------------------------------
  Sum                            4.08843645E+03  6.75349952E+02  6.80877577E-12  3.60000000E+02
```

The error bar is the root of the sum of the squares of the two changes in each element's mean. It covers the settings and the choice between these two functionals, and not the choice of how to divide space.

| Element | First run (e) | Lighter settings (e) | HSE06 (e) | ± |
| --- | --- | --- | --- | --- |
| Rb | +0.888 | +0.889 | +0.892 | 0.003 |
| K | +0.869 | +0.870 | +0.872 | 0.003 |
| V | +2.203 | +2.187 | +2.249 | 0.064 |
| Ag | +0.795 | +0.797 | +0.784 | 0.013 |
| Au | +0.452 | +0.455 | +0.475 | 0.020 |
| O | -0.998 | -0.993 | -1.014 | 0.021 |

Hirshfeld's rule divides space otherwise. It shares the density at each point among the atoms in proportion to their free, neutral densities, and usually gives smaller charges. Here it was applied to the smooth valence density of the first run.

```
* Integrated atomic properties
# Integrable properties 1 to 4
# Id   cp   ncp   Name  Z   mult     Volume            Pop             Lap          electrons
  1    1    1      O    8   --   6.17529166E+01  8.29927646E+00 -2.12673534E+00  6.31320992E+00
  2    2    2      O    8   --   5.98269949E+01  8.28636129E+00 -2.10873531E+00  6.30768521E+00
  3    3    1      O    8   --   6.17530124E+01  8.29928013E+00 -2.13064299E+00  6.31321357E+00
  4    4    3      O    8   --   6.21651182E+01  8.28718071E+00 -2.09725359E+00  6.30744551E+00
  5    5    4      O    8   --   6.39527782E+01  8.35467066E+00 -1.68212908E+00  6.31905419E+00
  6    6    5      O    8   --   6.67592596E+01  8.27964527E+00 -1.69669732E+00  6.29569297E+00
  7    7    6      O    8   --   6.70491574E+01  8.31862096E+00 -1.64870513E+00  6.32551785E+00
  8    8    7      O    8   --   6.95861821E+01  8.28224427E+00 -1.63869079E+00  6.28280034E+00
  9    9    7      O    8   --   6.95859671E+01  8.28223443E+00 -1.63478923E+00  6.28279055E+00
  10   10   6      O    8   --   6.70491688E+01  8.31862111E+00 -1.64898521E+00  6.32551801E+00
  11   11   5      O    8   --   6.67592755E+01  8.27964557E+00 -1.69361208E+00  6.29569327E+00
  12   12   4      O    8   --   6.39527276E+01  8.35466094E+00 -1.68724268E+00  6.31904452E+00
  13   13   8      O    8   --   6.09101974E+01  8.29299236E+00 -2.07005132E+00  6.31036841E+00
  14   14   3      O    8   --   6.21649963E+01  8.28716985E+00 -2.09505949E+00  6.30743469E+00
  15   15   8      O    8   --   6.09101946E+01  8.29299198E+00 -2.06936332E+00  6.31036802E+00
  16   16   2      O    8   --   5.98269204E+01  8.28635700E+00 -2.10631841E+00  6.30768094E+00
  17   17   9      O    8   --   6.75117065E+01  8.29033828E+00 -1.58853679E+00  6.31004794E+00
  18   18   10     O    8   --   6.45265808E+01  8.24183541E+00 -1.73673111E+00  6.25719352E+00
  19   19   11     O    8   --   6.80550894E+01  8.26537900E+00 -1.55924217E+00  6.27802449E+00
  20   20   12     O    8   --   7.43750230E+01  8.29901423E+00 -1.67783282E+00  6.31082067E+00
  21   21   12     O    8   --   7.43749181E+01  8.29900634E+00 -1.67354890E+00  6.31081282E+00
  22   22   11     O    8   --   6.80550151E+01  8.26538237E+00 -1.55659079E+00  6.27802784E+00
  23   23   10     O    8   --   6.45263938E+01  8.24182463E+00 -1.73957950E+00  6.25718279E+00
  24   24   9      O    8   --   6.75115217E+01  8.29033322E+00 -1.59024772E+00  6.31004290E+00
  25   25   13     K    19  --   1.64574346E+02  1.83166035E+01  1.92979661E+00  8.69602434E+00
  26   26   14     K    19  --   1.72509288E+02  1.88977067E+01  2.09961310E+00  8.73616615E+00
  27   27   15     K    19  --   1.72606430E+02  1.89230783E+01  2.01016396E+00  8.71243088E+00
  28   28   16     V    23  --   1.50299473E+02  2.22675382E+01  4.05134652E+00  1.24437583E+01
  29   29   17     V    23  --   1.48625536E+02  2.28653465E+01  3.99349281E+00  1.24455128E+01
  30   30   18     V    23  --   1.44840189E+02  2.37835193E+01  4.04082148E+00  1.24522790E+01
  31   31   19     V    23  --   1.51443200E+02  2.26182148E+01  3.99301991E+00  1.24334211E+01
  32   32   19     V    23  --   1.51443056E+02  2.26182149E+01  3.98205477E+00  1.24334212E+01
  33   33   18     V    23  --   1.44840128E+02  2.37835095E+01  4.03930707E+00  1.24522692E+01
  34   34   17     V    23  --   1.48625526E+02  2.28653464E+01  3.99418652E+00  1.24455128E+01
  35   35   16     V    23  --   1.50299176E+02  2.22675300E+01  4.05629927E+00  1.24437502E+01
  36   36   20     Rb   37  --   2.06172049E+02  3.52329485E+01  2.04967251E+00  8.66482656E+00
  37   37   21     Ag   47  --   1.50618656E+02  4.50192482E+01  1.15777949E+00  1.85928259E+01
  38   38   22     Ag   47  --   1.48056086E+02  4.49917248E+01  1.06270723E+00  1.85830864E+01
  39   39   23     Ag   47  --   1.47171872E+02  4.49815417E+01  7.81067331E-01  1.85895761E+01
  40   40   24     Au   79  --   1.63370321E+02  9.44005976E+01  1.59924893E-02  1.86394676E+01
------------------------------------------------------------------------------------------------
  Sum                            4.08843645E+03  7.02827735E+02 -3.32604327E-09  3.59999999E+02
```

critic2 took 38.4 s, reading the grids included, with 16 threads (AMD EPYC).

| Element | Valence | Mean N | Hirshfeld charge (e) | Bader charge (e) |
| --- | --- | --- | --- | --- |
| Rb | 9 | 8.665 | +0.335 | +0.888 |
| K | 9 | 8.715 | +0.285 | +0.869 |
| V | 13 | 12.444 | +0.556 | +2.203 |
| Ag | 19 | 18.588 | +0.411 | +0.795 |
| Au | 19 | 18.640 | +0.360 | +0.452 |
| O | 6 | 6.301 | -0.301 | -0.998 |

The nominal charges are oxidation states that were assumed with the composition, and not calculated, so they need not be this structure's. Against them the mean Bader charges are Rb +0.89 for +1 (89%), K +0.87 for +1 (87%), V +2.20 for +5 (44%), Ag +0.80 for +1 (80%), Au +0.45 for +1 (45%) and O -1.00 for -2 (50%).

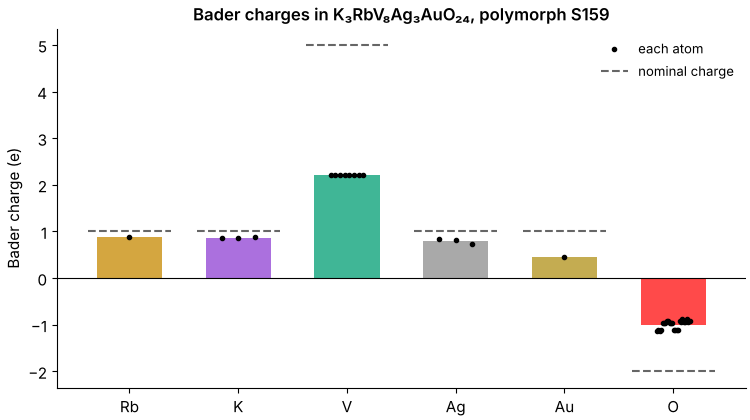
The Bader charge of each atom (dots) and each element's mean (bars), with the assumed nominal charges (dashed).

Neighbours are pairs with no third atom in the sphere that they span, and within 1.2 times either atom's nearest distance, with each distance scaled by the two covalent radii. A contact with under a fifth of the density of the densest one between the same elements is left out, as is one whose line dips twice. Along each pair's straight line the density of all electrons was interpolated, and its least value found. That lies close to the bond critical point of an unbent bond. It is low where closed shells touch, and higher where electrons are shared. Its place divides the distance into two radii.

| Pair | Distance (Å) | In the cell | Least density (e/Å³) | First radius (Å) | Second radius (Å) |
| --- | --- | --- | --- | --- | --- |
| V3–O11 | 1.618 | 2 | 1.765 | 0.84 | 0.78 |
| V4–O7 | 1.630 | 2 | 1.705 | 0.85 | 0.78 |
| V1–O12 | 1.633 | 2 | 1.703 | 0.85 | 0.78 |
| V1–O9 | 1.636 | 2 | 1.681 | 0.85 | 0.79 |
| V2–O6 | 1.640 | 2 | 1.666 | 0.85 | 0.79 |
| V2–O5 | 1.647 | 2 | 1.631 | 0.84 | 0.81 |
| V4–O4 | 1.658 | 2 | 1.574 | 0.85 | 0.81 |
| V3–O10 | 1.718 | 2 | 1.358 | 0.88 | 0.84 |
| V3–O8 | 1.772 | 2 | 1.121 | 0.90 | 0.87 |
| V3–O3 | 1.785 | 2 | 1.079 | 0.91 | 0.87 |
| V4–O1 | 1.796 | 2 | 1.037 | 0.92 | 0.88 |
| V2–O1 | 1.800 | 2 | 1.026 | 0.92 | 0.88 |
| V2–O2 | 1.802 | 2 | 1.028 | 0.90 | 0.90 |
| V1–O2 | 1.814 | 2 | 0.995 | 0.91 | 0.91 |
| V4–O3 | 1.815 | 2 | 0.990 | 0.91 | 0.91 |
| V1–O8 | 1.820 | 2 | 0.972 | 0.91 | 0.91 |
| Au–O10 | 2.014 | 2 | 0.834 | 1.07 | 0.95 |
| Ag1–O9 | 2.295 | 2 | 0.362 | 1.22 | 1.08 |
| Ag2–O5 | 2.306 | 2 | 0.353 | 1.22 | 1.08 |
| Ag2–O11 | 2.336 | 2 | 0.328 | 1.24 | 1.10 |
| Ag3–O4 | 2.347 | 2 | 0.326 | 1.22 | 1.13 |
| Ag3–O2 | 2.603 | 2 | 0.186 | 1.35 | 1.25 |
| Ag3–Au | 3.003 | 1 | 0.179 | 1.44 | 1.56 |
| Ag2–Ag3 | 2.997 | 1 | 0.139 | 1.50 | 1.50 |
| K2–O12 | 2.636 | 2 | 0.131 | 1.34 | 1.29 |
| K2–O4 | 2.648 | 2 | 0.133 | 1.35 | 1.30 |
| K3–O9 | 2.652 | 2 | 0.129 | 1.35 | 1.30 |
| K1–O6 | 2.658 | 2 | 0.130 | 1.36 | 1.30 |
| K3–O1 | 2.884 | 2 | 0.080 | 1.47 | 1.41 |
| K3–O5 | 2.897 | 2 | 0.078 | 1.48 | 1.42 |
| K3–O3 | 3.035 | 2 | 0.056 | 1.55 | 1.49 |
| Rb–O11 | 2.748 | 2 | 0.135 | 1.46 | 1.29 |
| Rb–O1 | 2.941 | 2 | 0.094 | 1.56 | 1.38 |
| Rb–O2 | 3.040 | 2 | 0.077 | 1.61 | 1.43 |
| Rb–O12 | 3.156 | 2 | 0.059 | 1.64 | 1.51 |
| K3–Au | 3.318 | 1 | 0.067 | 1.53 | 1.79 |
| K2–Au | 3.656 | 1 | 0.032 | 1.68 | 1.97 |
| K1–Ag1 | 3.255 | 1 | 0.058 | 1.56 | 1.69 |
| K2–Ag2 | 3.495 | 1 | 0.037 | 1.64 | 1.85 |
| K3–Ag2 | 3.520 | 1 | 0.037 | 1.65 | 1.87 |
| K1–K2 | 3.395 | 1 | 0.027 | 1.70 | 1.70 |

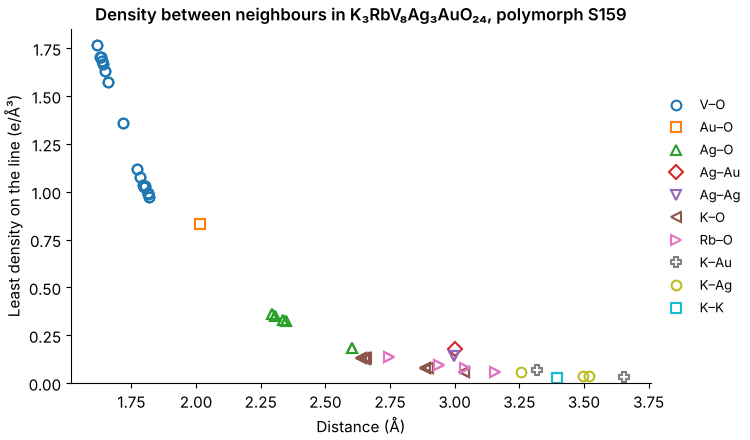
The least electron density on the straight line between each pair of neighbours, against their distance.

This is the density in e/Å³ along the densest contact of each pair of elements, against the share of the way from the first atom to the second.

| Share | V–O, 1.62 Å | Au–O, 2.01 Å | Ag–O, 2.30 Å | Ag–Au, 3.00 Å | Ag–Ag, 3.00 Å | K–O, 2.65 Å | Rb–O, 2.75 Å | K–Au, 3.32 Å | K–Ag, 3.25 Å | K–K, 3.40 Å |
| --- | --- | --- | --- | --- | --- | --- | --- | --- | --- | --- |
| 0.15 | 25.2 | 79.6 | 21.3 | 13.8 | 13.9 | 5.01 | 11.4 | 3.85 | 3.94 | 3.75 |
| 0.20 | 13.2 | 24.1 | 13.6 | 6.34 | 6.38 | 3.54 | 3.6 | 2.22 | 2.34 | 2.09 |
| 0.25 | 10 | 12 | 7.48 | 2.51 | 2.54 | 2.23 | 2.12 | 1.03 | 1.11 | 0.939 |
| 0.30 | 6.89 | 6.4 | 3.66 | 1.03 | 1.05 | 1.22 | 1.28 | 0.442 | 0.484 | 0.39 |
| 0.35 | 4.43 | 3.36 | 1.77 | 0.477 | 0.479 | 0.626 | 0.722 | 0.19 | 0.208 | 0.159 |
| 0.40 | 2.89 | 1.84 | 0.905 | 0.263 | 0.254 | 0.322 | 0.394 | 0.0944 | 0.099 | 0.0685 |
| 0.45 | 2.08 | 1.15 | 0.522 | 0.189 | 0.164 | 0.182 | 0.222 | 0.0675 | 0.0622 | 0.0352 |
| 0.50 | 1.78 | 0.874 | 0.378 | 0.185 | 0.139 | 0.135 | 0.147 | 0.078 | 0.0604 | 0.0271 |
| 0.55 | 1.83 | 0.845 | 0.374 | 0.241 | 0.164 | 0.15 | 0.138 | 0.122 | 0.0851 | 0.0356 |
| 0.60 | 2.15 | 0.998 | 0.48 | 0.377 | 0.253 | 0.227 | 0.191 | 0.215 | 0.149 | 0.0695 |
| 0.65 | 2.73 | 1.35 | 0.732 | 0.678 | 0.478 | 0.391 | 0.326 | 0.41 | 0.296 | 0.161 |
| 0.70 | 3.6 | 1.95 | 1.22 | 1.36 | 1.05 | 0.723 | 0.612 | 0.855 | 0.673 | 0.393 |
| 0.75 | 4.77 | 2.89 | 2.08 | 2.98 | 2.53 | 1.38 | 1.21 | 1.95 | 1.71 | 0.945 |
| 0.80 | 6.16 | 4.25 | 3.48 | 6.97 | 6.39 | 2.6 | 2.35 | 4.88 | 4.66 | 2.1 |
| 0.85 | 8.46 | 5.98 | 5.48 | 16.7 | 13.9 | 4.65 | 4.37 | 12.5 | 11.8 | 3.76 |

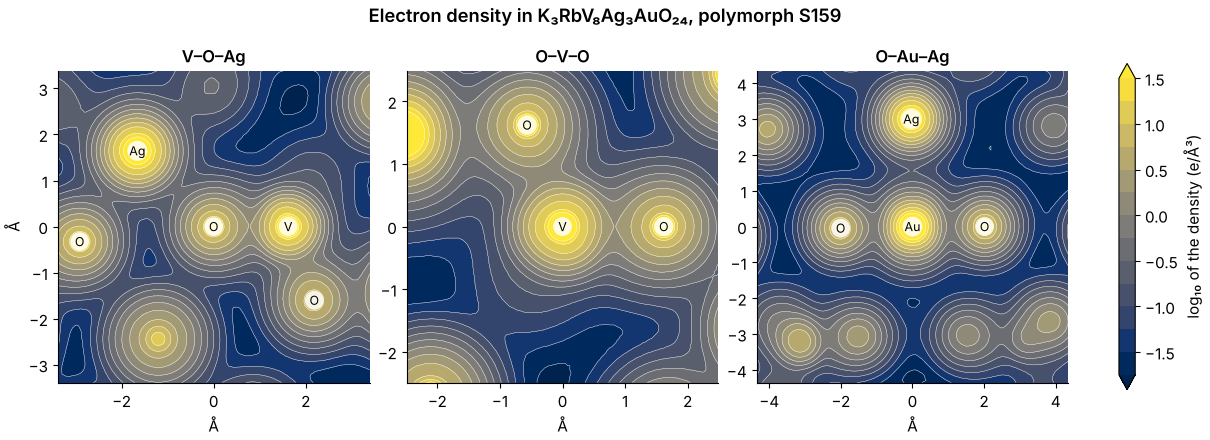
The density of all electrons in planes through V–O–Ag, O–V–O and O–Au–Ag, with contours a quarter of a decade apart. Atoms within 0.35 Å of a plane are labelled.

The electron localisation function, ELF, is near 1 where electrons pair, 0.5 in a uniform gas, and near 0 between closed shells. It was found from the smooth valence orbitals on a grid of 56×56×56 points, so it is only qualitative near a nucleus, and means nothing inside the cores. These are its values along the same lines.

| Share | V–O | Au–O | Ag–O | Ag–Au | Ag–Ag | K–O | Rb–O | K–Au | K–Ag | K–K |
| --- | --- | --- | --- | --- | --- | --- | --- | --- | --- | --- |
| 0.25 | 0.71 | 0.59 | 0.62 | 0.52 | 0.52 | 0.87 | 0.89 | 0.85 | 0.85 | 0.85 |
| 0.30 | 0.70 | 0.53 | 0.56 | 0.38 | 0.39 | 0.85 | 0.89 | 0.72 | 0.74 | 0.73 |
| 0.35 | 0.60 | 0.41 | 0.43 | 0.24 | 0.27 | 0.74 | 0.83 | 0.35 | 0.40 | 0.44 |
| 0.40 | 0.46 | 0.28 | 0.27 | 0.15 | 0.17 | 0.41 | 0.64 | 0.06 | 0.08 | 0.11 |
| 0.45 | 0.35 | 0.19 | 0.14 | 0.10 | 0.10 | 0.10 | 0.26 | 0.03 | 0.02 | 0.02 |
| 0.50 | 0.34 | 0.18 | 0.09 | 0.13 | 0.07 | 0.04 | 0.06 | 0.07 | 0.03 | 0.01 |
| 0.55 | 0.47 | 0.31 | 0.15 | 0.24 | 0.10 | 0.07 | 0.05 | 0.23 | 0.06 | 0.01 |
| 0.60 | 0.64 | 0.55 | 0.36 | 0.35 | 0.17 | 0.33 | 0.20 | 0.36 | 0.14 | 0.11 |
| 0.65 | 0.76 | 0.75 | 0.64 | 0.40 | 0.27 | 0.66 | 0.54 | 0.40 | 0.22 | 0.48 |
| 0.70 | 0.78 | 0.81 | 0.80 | 0.46 | 0.39 | 0.81 | 0.78 | 0.44 | 0.33 | 0.74 |
| 0.75 | 0.73 | 0.79 | 0.84 | 0.53 | 0.52 | 0.85 | 0.85 | 0.50 | 0.47 | 0.85 |

| Pair | Mean ELF where the density is least |
| --- | --- |
| V–O | 0.31 |
| Au–O | 0.24 |
| Ag–O | 0.09 |
| Ag–Au | 0.11 |
| Ag–Ag | 0.07 |
| K–O | 0.03 |
| Rb–O | 0.03 |
| K–Au | 0.02 |
| K–Ag | 0.02 |
| K–K | 0.01 |

Its maxima above 0.6 that lie over 0.45 Å from every nucleus mark bonding pairs, lone pairs, or the closed outer shell of an anion or a cation. One this close to a heavy atom can lie inside its core. In a void with almost no density the function is unreliable. Those over 0.5 Å beyond the nearest atom's covalent radius aren't listed. This is the highest beside each site.

| Nearest site | ELF | Fractional position | Distance (Å) | Next nearest | Its distance (Å) |
| --- | --- | --- | --- | --- | --- |
| Rb | 0.90 | 0.875 0.125 0.232 | 0.77 | O2 | 2.47 |
| O10 | 0.89 | 0.107 0.839 0.321 | 0.60 | V3 | 2.23 |
| K2 | 0.88 | 0.625 0.786 0.161 | 0.69 | O6 | 2.39 |
| O9 | 0.88 | 0.268 0.482 0.018 | 0.60 | K3 | 2.08 |
| K3 | 0.88 | 0.250 0.321 0.071 | 0.66 | O9 | 2.28 |
| K1 | 0.88 | 0.786 0.589 0.768 | 0.66 | O6 | 2.41 |
| O12 | 0.87 | 0.554 0.054 0.196 | 0.59 | V1 | 2.17 |
| O5 | 0.87 | 0.482 0.982 0.857 | 0.60 | V2 | 2.12 |
| O6 | 0.87 | 0.732 0.536 0.982 | 0.64 | K1 | 2.06 |
| O11 | 0.87 | 0.500 0.196 0.536 | 0.60 | Ag2 | 2.13 |
| O7 | 0.87 | 0.839 0.232 0.696 | 0.63 | V4 | 2.10 |
| O3 | 0.86 | 0.107 0.393 0.482 | 0.63 | V4 | 2.11 |
| O4 | 0.86 | 0.518 0.786 0.482 | 0.59 | V4 | 2.02 |
| O8 | 0.86 | 0.875 0.839 0.750 | 0.59 | V3 | 2.03 |
| O2 | 0.86 | 0.911 0.107 0.000 | 0.61 | V2 | 2.05 |
| O1 | 0.86 | 0.125 0.143 0.250 | 0.60 | V2 | 2.03 |
| V1 | 0.83 | 0.732 0.107 0.911 | 0.53 | O9 | 1.52 |
| V3 | 0.83 | 0.268 0.393 0.589 | 0.51 | O11 | 1.50 |
| V2 | 0.82 | 0.250 0.964 0.054 | 0.54 | O1 | 1.58 |
| V4 | 0.82 | 0.071 0.196 0.464 | 0.47 | O7 | 1.55 |
| Au | 0.64 | 0.304 0.571 0.321 | 0.49 | O10 | 1.76 |
| Ag3 | 0.63 | 0.196 0.929 0.679 | 0.52 | O4 | 1.86 |
| Ag1 | 0.62 | 0.607 0.429 0.804 | 0.53 | O7 | 1.94 |
| Ag2 | 0.62 | 0.446 0.071 0.643 | 0.53 | O11 | 1.91 |

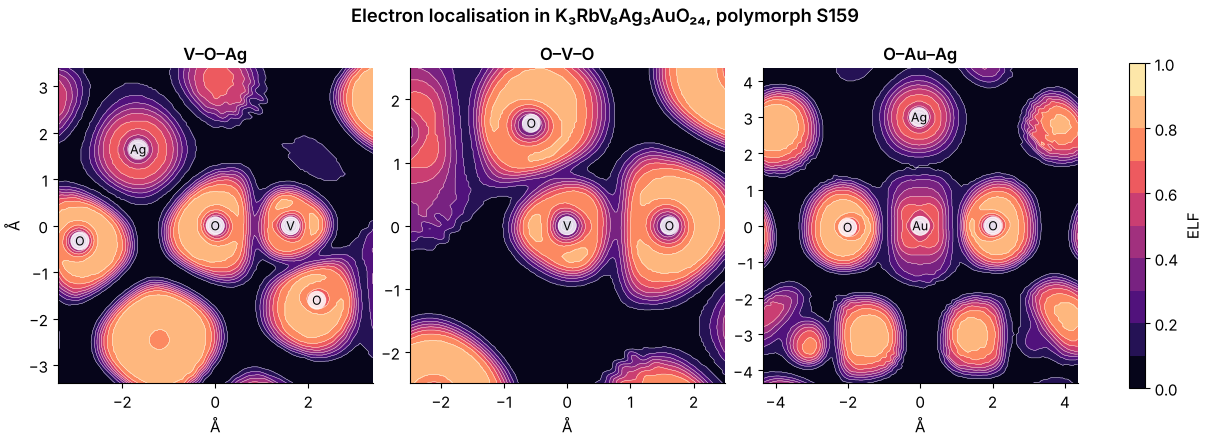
The electron localisation function of the valence electrons in planes through V–O–Ag, O–V–O and O–Au–Ag. Atoms within 0.35 Å of a plane are labelled, and values inside their cores mean nothing. Any specks or ragged edges where the density is low are numerical noise.

VASP averages an electron's electrostatic energy in the smooth density over a small sphere round each nucleus. Between atoms of one element, a lower energy tends to bind the core electrons more tightly. It isn't a core level, which also feels exchange and correlation, and the true shape of the atom's own shells inside its sphere. So calculated core levels can split by more or less. These are VASP's values in eV, with the atoms in order of atomic number.

```
 average (electrostatic) potential at core
       1-121.5473       2-121.5404       3-121.5473       4-121.6926       5-121.1052
       6-120.9929       7-120.9130       8-121.1079       9-121.1079      10-120.9130
      11-120.9929      12-121.1052      13-121.6426      14-121.6926      15-121.6426
      16-121.5404      17-120.9082      18-121.5804      19-121.4407      20-120.7862
      21-120.7862      22-121.4407      23-121.5804      24-120.9082      25 -82.2673
      26 -81.8102      27 -82.1277      28-104.5881      29-104.6842      30-105.0334
      31-104.7986      32-104.7986      33-105.0334      34-104.6842      35-104.5881
      36 -56.7235      37 -94.3312      38 -94.7312      39 -94.9065      40 -96.2021
```

| Site | Energy at the core (eV) | Below the element's mean (eV) | Madelung potential of the Bader charges (V) | Of the nominal charges (V) |
| --- | --- | --- | --- | --- |
| K1 | -82.267 | +0.20 | -7.66 | -10.19 |
| K2 | -81.810 | -0.26 | -8.71 | -14.84 |
| K3 | -82.128 | +0.06 | -8.02 | -11.05 |
| Rb | -56.724 | 0.00 | -8.11 | -11.34 |
| V1 | -104.588 | -0.19 | -24.63 | -52.13 |
| V2 | -104.684 | -0.09 | -24.60 | -51.87 |
| V3 | -105.033 | +0.26 | -24.09 | -51.16 |
| V4 | -104.799 | +0.02 | -24.41 | -51.64 |
| Ag1 | -94.331 | -0.33 | -10.79 | -19.83 |
| Ag2 | -94.731 | +0.07 | -9.98 | -18.82 |
| Ag3 | -94.906 | +0.25 | -7.60 | -11.07 |
| Au | -96.202 | 0.00 | -5.49 | -11.56 |
| O1 | -121.547 | +0.28 | +15.97 | +33.55 |
| O2 | -121.540 | +0.27 | +15.63 | +33.23 |
| O3 | -121.693 | +0.42 | +16.15 | +34.09 |
| O4 | -121.105 | -0.17 | +12.29 | +25.25 |
| O5 | -120.993 | -0.28 | +11.99 | +25.37 |
| O6 | -120.913 | -0.36 | +11.98 | +24.29 |
| O7 | -121.108 | -0.16 | +11.43 | +24.92 |
| O8 | -121.643 | +0.37 | +16.05 | +34.25 |
| O9 | -120.908 | -0.36 | +11.27 | +23.33 |
| O10 | -121.580 | +0.31 | +11.32 | +26.19 |
| O11 | -121.441 | +0.17 | +11.13 | +23.24 |
| O12 | -120.786 | -0.49 | +11.84 | +25.49 |

The Madelung potentials are Ewald sums over point charges at the other nuclei. A higher one binds electrons more tightly, but it leaves out the atom's own charge and the shapes of its neighbours, so it need not follow small shifts. Their energy, E = ½ Σ qV, is -10.03 eV per atom with the Bader charges and -43.87 with the nominal ones.

## Thermal expansion and heat capacity of polymorph S159

The phonons here are calculated in the learned interatomic potential that was used for the structure search.

A harmonic crystal doesn't expand. A real one does because its frequencies change with strain, so that straining it can lower the phonons' free energy at the cost of some elastic energy. Two routes are taken. The first expands to first order about the static structure, which gives every direction. The second finds the least of the free energy over several volumes, which also gives the bulk modulus against temperature, but it keeps the static shape of the cell at each volume. Neither includes the change of frequency that the phonons' own amplitudes bring.

### Polymorph S159

The structure (Cm, 40 atoms) was taken from DFT and relaxed again in the learned potential, since phonons need a structure at rest in the forces that are used. Its volume went from 15.146 to 15.387 Å³ per atom, a change of 1.6%, and the furthest that an atom moved within the cell was 0.103 Å. The conventional cell is then a = 15.075, b = 10.953 and c = 9.842 Å, with α = 90.0°, β = 130.8° and γ = 90.0°.

The force constants come from moving each of the 40 atoms of the primitive cell by ±0.02 Å along three axes, in a supercell of 2840 atoms whose shortest repeat is 37.3 Å. On a mesh of 8×8×8 wave vectors, which avoids Γ, the frequencies reach 30.73 THz and average 10.44 THz. As interpolated, the lowest is imaginary, at 0.54i THz, and the 0.05% of the modes that are imaginary or under 0.1 THz are left out of every sum.

The softest interpolated modes were calculated again in supercells that hold their wave vectors, which are given in the conventional cell's reciprocal axes.

| q | Atoms in the supercell | Lowest mode as interpolated (THz) | Calculated directly (THz) |
| --- | --- | --- | --- |
| (−2/15, 4/15, 2/15) | 600 | 0.55i | 0.30 |
| (0, −1/4, 0) | 320 | 0.50i | 0.16 |

The mesh's modes are spread as follows, per atom of the crystal. Each mode is divided among the elements by their shares of its kinetic energy.

| Frequency (THz) | All | O | K | V | Rb | Ag | Au |
| --- | --- | --- | --- | --- | --- | --- | --- |
| 0.00 to 1.02 | 0.0839 | 0.0207 | 0.0041 | 0.0145 | 0.0034 | 0.0234 | 0.0178 |
| 1.02 to 2.05 | 0.2994 | 0.0759 | 0.0192 | 0.0471 | 0.0284 | 0.1061 | 0.0227 |
| 2.05 to 3.07 | 0.2688 | 0.0948 | 0.0362 | 0.0469 | 0.0195 | 0.0553 | 0.0162 |
| 3.07 to 4.10 | 0.2812 | 0.1212 | 0.0637 | 0.0455 | 0.0164 | 0.0241 | 0.0102 |
| 4.10 to 5.12 | 0.1821 | 0.0899 | 0.0477 | 0.0279 | 0.0056 | 0.0096 | 0.0015 |
| 5.12 to 6.15 | 0.1990 | 0.1185 | 0.0417 | 0.0340 | 0.0005 | 0.0032 | 0.0011 |
| 6.15 to 7.17 | 0.2409 | 0.1722 | 0.0087 | 0.0566 | 0.0007 | 0.0018 | 0.0009 |
| 7.17 to 8.20 | 0.0976 | 0.0779 | 0.0022 | 0.0164 | 0.0001 | 0.0003 | 0.0006 |
| 8.20 to 9.22 | 0.0947 | 0.0796 | 0.0004 | 0.0135 | 0.0001 | 0.0003 | 0.0009 |
| 9.22 to 10.25 | 0.1957 | 0.1601 | 0.0004 | 0.0348 | 0.0001 | 0.0001 | 0.0002 |
| 10.25 to 11.27 | 0.1791 | 0.1566 | 0.0005 | 0.0216 | 0.0001 | 0.0002 | 0.0001 |
| 11.27 to 12.29 | 0.0263 | 0.0232 | 0.0001 | 0.0029 | 0.0000 | 0.0001 | 0.0000 |
| 13.32 to 14.34 | 0.0007 | 0.0004 | 0.0000 | 0.0003 | 0.0000 | 0.0000 | 0.0000 |
| 14.34 to 15.37 | 0.1048 | 0.0656 | 0.0001 | 0.0385 | 0.0000 | 0.0000 | 0.0006 |
| 15.37 to 16.39 | 0.0945 | 0.0422 | 0.0000 | 0.0521 | 0.0000 | 0.0000 | 0.0001 |
| 16.39 to 17.42 | 0.0500 | 0.0392 | 0.0000 | 0.0089 | 0.0000 | 0.0000 | 0.0019 |
| 18.44 to 19.47 | 0.0015 | 0.0012 | 0.0000 | 0.0003 | 0.0000 | 0.0000 | 0.0000 |
| 19.47 to 20.49 | 0.0293 | 0.0234 | 0.0000 | 0.0059 | 0.0000 | 0.0000 | 0.0000 |
| 20.49 to 21.52 | 0.0182 | 0.0143 | 0.0000 | 0.0039 | 0.0000 | 0.0000 | 0.0000 |
| 21.52 to 22.54 | 0.0229 | 0.0174 | 0.0000 | 0.0055 | 0.0000 | 0.0000 | 0.0000 |
| 22.54 to 23.56 | 0.0295 | 0.0219 | 0.0000 | 0.0076 | 0.0000 | 0.0000 | 0.0000 |
| 23.56 to 24.59 | 0.0393 | 0.0293 | 0.0000 | 0.0099 | 0.0000 | 0.0000 | 0.0000 |
| 24.59 to 25.61 | 0.0794 | 0.0629 | 0.0000 | 0.0165 | 0.0000 | 0.0000 | 0.0000 |
| 25.61 to 26.64 | 0.0290 | 0.0233 | 0.0000 | 0.0056 | 0.0000 | 0.0000 | 0.0000 |
| 26.64 to 27.66 | 0.0448 | 0.0331 | 0.0000 | 0.0117 | 0.0000 | 0.0000 | 0.0000 |
| 27.66 to 28.69 | 0.1346 | 0.1052 | 0.0000 | 0.0293 | 0.0000 | 0.0000 | 0.0000 |
| 28.69 to 29.71 | 0.1310 | 0.1003 | 0.0000 | 0.0306 | 0.0000 | 0.0000 | 0.0000 |
| 29.71 to 30.74 | 0.0406 | 0.0293 | 0.0000 | 0.0113 | 0.0000 | 0.0000 | 0.0000 |

#### Heat capacity and entropy

With x = hν/kT, a mode adds k·x²eˣ/(eˣ − 1)² to the heat capacity, k[x/(eˣ − 1) − ln(1 − e⁻ˣ)] to the entropy, and hν/2 + kT ln(1 − e⁻ˣ) to the free energy. These are averaged over the mesh, and given per atom. The mean square frequency is 190.57 THz², which corresponds to a Debye temperature of (h/k)·√(5⟨ν²⟩/3) = 855 K.

| T (K) | Free energy (meV) | Energy (meV) | Entropy (k) | Cv (k) | Cv (J/(g K)) |
| --- | --- | --- | --- | --- | --- |
| 0 | 64.75 | 64.75 | 0.0000 | 0.0000 | 0.0000 |
| 30 | 64.57 | 65.11 | 0.2108 | 0.3793 | 0.0833 |
| 40 | 64.33 | 65.51 | 0.3437 | 0.5503 | 0.1208 |
| 50 | 63.97 | 66.06 | 0.4837 | 0.7081 | 0.1555 |
| 75 | 62.55 | 67.96 | 0.8373 | 1.0465 | 0.2298 |
| 100 | 60.37 | 70.51 | 1.1766 | 1.3146 | 0.2886 |
| 125 | 57.49 | 73.58 | 1.4937 | 1.5267 | 0.3352 |
| 150 | 53.96 | 77.06 | 1.7876 | 1.6971 | 0.3726 |
| 200 | 45.09 | 84.97 | 2.3135 | 1.9574 | 0.4297 |
| 250 | 34.12 | 93.84 | 2.7721 | 2.1519 | 0.4724 |
| 300 | 21.28 | 103.45 | 3.1784 | 2.3036 | 0.5057 |
| 350 | 6.79 | 113.64 | 3.5429 | 2.4234 | 0.5320 |
| 400 | −9.20 | 124.29 | 3.8729 | 2.5182 | 0.5529 |
| 450 | −26.55 | 135.31 | 4.1740 | 2.5937 | 0.5694 |
| 500 | −45.14 | 146.62 | 4.4506 | 2.6541 | 0.5827 |
| 600 | −85.66 | 169.90 | 4.9428 | 2.7426 | 0.6021 |
| 700 | −130.14 | 193.81 | 5.3704 | 2.8022 | 0.6152 |
| 800 | −178.07 | 218.15 | 5.7474 | 2.8438 | 0.6243 |
| 900 | −229.08 | 242.79 | 6.0842 | 2.8737 | 0.6309 |
| 1000 | −282.84 | 267.65 | 6.3882 | 2.8959 | 0.6358 |

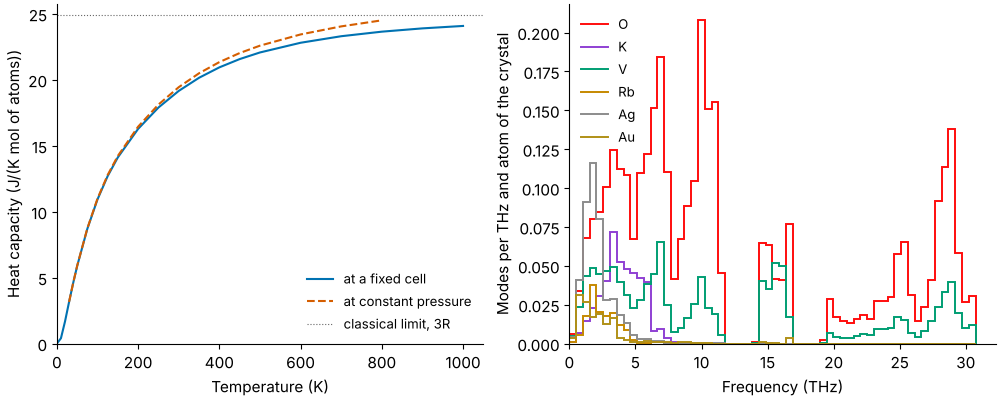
The lattice's heat capacity in S159 (left), and the density of the phonons from which it comes, divided among the elements by their shares of each mode's kinetic energy (right). The curve at constant pressure ends before the strain from warming passes 1.7% in the mean or 3% in one direction.

#### Stiffness

The cell was strained by ±0.6% in each of the six Voigt directions, with shears as engineering strains, and its atoms were relaxed each time. x, y and z are the Cartesian axes in which the conventional cell's unit vectors are a = (1.000, 0.000, 0.000), b = (0.000, 1.000, 0.000), c = (−0.653, 0.000, 0.757). Stresses are in GPa, and positive in tension.

| Strain | xx | yy | zz | yz | xz | xy | Energy (meV/atom) | Largest shift (Å) |
| --- | --- | --- | --- | --- | --- | --- | --- | --- |
| +xx | 0.327 | 0.140 | 0.172 | 0.000 | 0.071 | 0.000 | 0.094 | 0.022 |
| −xx | −0.342 | −0.151 | −0.182 | 0.000 | −0.068 | 0.000 | 0.100 | 0.023 |
| +yy | 0.142 | 0.407 | 0.147 | 0.000 | −0.012 | 0.000 | 0.117 | 0.027 |
| −yy | −0.155 | −0.430 | −0.162 | 0.000 | 0.014 | 0.000 | 0.123 | 0.028 |
| +zz | 0.168 | 0.143 | 0.313 | 0.000 | 0.072 | 0.001 | 0.090 | 0.023 |
| −zz | −0.181 | −0.157 | −0.327 | 0.000 | −0.067 | 0.000 | 0.094 | 0.021 |
| +yz | −0.006 | −0.007 | −0.003 | 0.040 | 0.002 | −0.042 | 0.012 | 0.021 |
| −yz | −0.005 | −0.007 | −0.003 | −0.040 | 0.002 | 0.042 | 0.013 | 0.021 |
| +xz | 0.069 | −0.012 | 0.065 | 0.000 | 0.110 | 0.000 | 0.033 | 0.022 |
| −xz | −0.074 | 0.005 | −0.070 | 0.000 | −0.108 | 0.000 | 0.032 | 0.019 |
| +xy | −0.005 | −0.007 | −0.004 | −0.042 | 0.002 | 0.066 | 0.021 | 0.012 |
| −xy | −0.005 | −0.007 | −0.004 | 0.042 | 0.002 | −0.066 | 0.021 | 0.012 |

Each column of the stiffness is the difference between two such stresses over 0.012. So C₁₁ = (0.327 − (−0.342))/0.012 = 55.7 GPa. Making the matrix symmetric and giving it the relaxed structure's symmetry changes no entry by more than 0.5 GPa.

| C (GPa) | xx | yy | zz | yz | xz | xy |
| --- | --- | --- | --- | --- | --- | --- |
| xx | 55.7 | 24.5 | 29.3 | 0.0 | 11.7 | 0.0 |
| yy | 24.5 | 69.8 | 25.3 | 0.0 | −1.8 | 0.0 |
| zz | 29.3 | 25.3 | 53.4 | 0.0 | 11.4 | 0.0 |
| yz | 0.0 | 0.0 | 0.0 | 6.7 | 0.0 | −7.0 |
| xz | 11.7 | −1.8 | 11.4 | 0.0 | 18.1 | 0.0 |
| xy | 0.0 | 0.0 | 0.0 | −7.0 | 0.0 | 11.1 |

Its least eigenvalue is 1.5 GPa, so it resists every strain. Its inverse is the compliance S, and one over the sum of S's upper left nine entries is the static bulk modulus under even pressure, 33.1 GPa.

#### Grüneisen parameters

The force constants were calculated again in each of the twelve strained cells. A mode with eigenvector e and angular frequency ω then has γᵢ = −⟨e|∂D/∂εᵢ|e⟩/(2ω²) = −∂ln ω/∂εᵢ, where D is the dynamical matrix, and its volume parameter is the mean of γ along x, y and z. The optical modes at Γ are these. Each tensor is given the relaxed structure's symmetry, since a supercell can have less. Modes within 0.005 THz share their mean. No separate long-range electric term is added to the phonons, so the splitting of longitudinal from transverse optical modes is missing at Γ and rough near it.

| Mode | THz | Mostly | γ xx | γ yy | γ zz | γ volume |
| --- | --- | --- | --- | --- | --- | --- |
| 4 | 0.80 | Ag 31% | −4.58 | −3.47 | 5.82 | −0.74 |
| 5 | 0.95 | O 30% | 7.05 | −1.22 | 3.92 | 3.25 |
| 6 | 1.11 | Ag 63% | 1.43 | 8.01 | 3.37 | 4.27 |
| 7 | 1.14 | O 37% | −0.60 | −0.76 | 0.97 | −0.13 |
| 8 | 1.24 | O 55% | 2.03 | −1.11 | 5.12 | 2.01 |
| 9 | 1.28 | Ag 74% | 0.65 | 1.77 | 0.77 | 1.07 |
| 10 | 1.56 | O 40% | 2.92 | 1.38 | 4.43 | 2.91 |
| 11 | 1.62 | Ag 22% | 0.68 | 2.00 | 2.51 | 1.73 |
| 12 | 1.65 | Ag 31% | 0.98 | −2.50 | 3.38 | 0.62 |
| 13 | 1.75 | Ag 50% | 1.00 | 0.16 | 1.23 | 0.80 |
| 14 | 1.89 | Ag 42% | 2.83 | 2.69 | 1.56 | 2.36 |
| 15 | 1.96 | O 54% | 1.50 | 0.50 | 1.94 | 1.32 |
| 16 | 1.99 | Ag 54% | 0.40 | 1.28 | 0.59 | 0.76 |
| 17 | 2.15 | Ag 42% | 1.53 | 0.31 | 1.48 | 1.11 |
| 18 | 2.16 | Ag 37% | 1.53 | 0.31 | 1.48 | 1.11 |
| 19 | 2.29 | Ag 33% | 1.38 | 1.53 | 1.82 | 1.57 |
| 20 | 2.40 | O 38% | 1.79 | 0.93 | 2.60 | 1.77 |
| 21 | 2.47 | Ag 31% | 0.21 | 1.18 | 0.82 | 0.74 |
| 22 | 2.68 | O 29% | 1.02 | 2.39 | 1.32 | 1.58 |
| 23 | 2.74 | O 52% | 1.58 | 0.67 | 1.97 | 1.41 |
| 24 | 2.85 | O 34% | 0.26 | 1.81 | 2.29 | 1.45 |
| 25 | 2.90 | O 55% | 0.31 | −0.48 | 2.36 | 0.73 |
| 26 | 2.91 | O 45% | 1.42 | −0.57 | 1.37 | 0.74 |
| 27 | 3.00 | O 48% | 1.77 | 0.85 | 2.22 | 1.61 |
| 28 | 3.01 | K 48% | 0.55 | 1.22 | 2.17 | 1.31 |
| 29 | 3.17 | O 41% | 1.03 | 1.48 | 0.51 | 1.01 |
| 30 | 3.30 | O 60% | 0.74 | −0.02 | 1.09 | 0.61 |
| 31 | 3.48 | K 53% | 1.10 | 1.82 | 0.66 | 1.19 |
| 32 | 3.51 | O 51% | 0.45 | 1.42 | 0.99 | 0.96 |
| 33 | 3.56 | O 46% | 1.61 | 0.15 | 2.11 | 1.29 |
| 34 | 3.63 | O 34% | 0.94 | 1.39 | 1.32 | 1.21 |
| 35 | 3.63 | O 49% | 0.94 | 1.39 | 1.32 | 1.21 |
| 36 | 4.00 | O 37% | 1.99 | 2.64 | 2.96 | 2.53 |
| 37 | 4.01 | O 48% | 0.63 | 1.49 | 1.64 | 1.25 |
| 38 | 4.05 | O 49% | 0.89 | 2.34 | 1.63 | 1.62 |
| 39 | 4.18 | O 65% | 1.47 | 1.13 | 0.93 | 1.18 |
| 40 | 4.39 | O 52% | 1.08 | 1.72 | 0.78 | 1.19 |
| 41 | 4.58 | K 45% | 1.70 | 2.90 | 2.36 | 2.32 |
| 42 | 4.71 | O 41% | 1.35 | 0.79 | 1.31 | 1.15 |
| 43 | 4.76 | K 40% | 1.80 | 2.99 | 2.08 | 2.29 |
| 44 | 4.91 | O 53% | 1.16 | 1.22 | 1.67 | 1.35 |
| 45 | 5.07 | O 53% | 1.56 | 1.27 | 1.68 | 1.50 |
| 46 | 5.32 | K 50% | 1.45 | 2.04 | 1.19 | 1.56 |
| 47 | 5.35 | O 73% | 0.14 | 0.09 | 0.91 | 0.38 |
| 48 | 5.50 | O 68% | 0.26 | 0.40 | 0.81 | 0.49 |
| 49 | 5.65 | O 60% | 0.89 | 2.72 | 1.62 | 1.74 |
| 50 | 5.76 | O 72% | 0.21 | −0.33 | 0.28 | 0.05 |
| 51 | 6.04 | O 60% | 1.51 | 1.81 | 0.74 | 1.35 |
| 52 | 6.08 | O 64% | 0.27 | 1.07 | 1.23 | 0.86 |
| 53 | 6.17 | O 82% | 0.34 | −0.25 | 0.47 | 0.19 |
| 54 | 6.27 | O 67% | 0.83 | 0.61 | 0.58 | 0.67 |
| 55 | 6.30 | O 89% | 0.42 | 0.43 | 0.58 | 0.48 |
| 56 | 6.48 | O 60% | 0.19 | −0.02 | 0.29 | 0.15 |
| 57 | 6.53 | O 80% | 0.58 | 0.57 | 0.54 | 0.56 |
| 58 | 6.70 | O 60% | 0.65 | 0.39 | 0.55 | 0.53 |
| 59 | 6.79 | O 82% | 0.15 | 0.41 | 0.47 | 0.34 |
| 60 | 6.83 | O 62% | 0.44 | 0.19 | 0.32 | 0.32 |
| 61 | 6.97 | O 75% | 0.56 | 0.48 | 0.39 | 0.48 |
| 62 | 7.07 | O 57% | 0.61 | 0.63 | 0.46 | 0.57 |
| 63 | 7.48 | O 70% | 0.53 | 0.58 | 0.38 | 0.49 |
| 64 | 7.62 | O 78% | 0.19 | 0.14 | 0.72 | 0.35 |
| 65 | 7.71 | O 82% | 0.11 | −0.15 | 0.71 | 0.23 |
| 66 | 7.90 | O 86% | 0.38 | 0.42 | 0.47 | 0.42 |
| 67 | 8.06 | O 80% | 0.11 | 0.09 | 0.33 | 0.18 |
| 68 | 8.44 | O 85% | 0.32 | 0.67 | 0.54 | 0.51 |
| 69 | 8.65 | O 81% | 0.05 | 0.07 | 0.14 | 0.09 |
| 70 | 8.82 | O 79% | −0.28 | 0.29 | −0.24 | −0.08 |
| 71 | 9.25 | O 81% | −0.47 | −0.04 | −0.05 | −0.19 |
| 72 | 9.52 | O 86% | −0.09 | 0.18 | 0.06 | 0.05 |
| 73 | 9.73 | O 89% | 0.33 | −0.01 | 0.11 | 0.14 |
| 74 | 9.86 | O 80% | −0.34 | 0.12 | −0.02 | −0.08 |
| 75 | 9.89 | O 78% | −0.24 | 0.01 | 0.05 | −0.06 |
| 76 | 10.04 | O 87% | −0.04 | 0.32 | −0.05 | 0.07 |
| 77 | 10.14 | O 78% | −0.15 | 0.43 | −0.22 | 0.02 |
| 78 | 10.25 | O 80% | −0.02 | 0.00 | 0.05 | 0.01 |
| 79 | 10.47 | O 87% | −0.14 | 0.17 | 0.38 | 0.14 |
| 80 | 10.49 | O 85% | 0.21 | 0.45 | 0.19 | 0.28 |
| 81 | 10.50 | O 91% | 0.27 | 0.31 | 0.50 | 0.36 |
| 82 | 10.86 | O 88% | 0.29 | 0.57 | 0.32 | 0.40 |
| 83 | 10.94 | O 89% | 0.04 | 0.74 | 0.41 | 0.40 |
| 84 | 11.04 | O 89% | 0.23 | 0.89 | 0.21 | 0.44 |
| 85 | 11.05 | O 88% | 0.32 | 0.48 | 0.23 | 0.34 |
| 86 | 11.41 | O 88% | 0.17 | 0.78 | 0.12 | 0.36 |
| 87 | 14.32 | O 59% | 0.44 | 0.19 | 0.96 | 0.53 |
| 88 | 14.81 | O 57% | 0.19 | −0.12 | 0.61 | 0.23 |
| 89 | 14.94 | O 76% | 0.37 | 0.30 | 0.57 | 0.41 |
| 90 | 15.15 | O 57% | 0.16 | 0.27 | 0.90 | 0.44 |
| 91 | 15.21 | O 53% | 0.75 | 0.18 | 0.30 | 0.41 |
| 92 | 15.81 | V 69% | 0.33 | 0.10 | 0.29 | 0.24 |
| 93 | 15.91 | O 53% | 0.58 | 0.30 | 0.49 | 0.46 |
| 94 | 16.38 | V 59% | 0.54 | 0.23 | 0.16 | 0.31 |
| 95 | 16.52 | O 82% | 0.04 | 0.10 | −0.15 | 0.00 |
| 96 | 16.67 | O 80% | 0.14 | 0.14 | 0.03 | 0.10 |
| 97 | 19.47 | O 80% | 0.57 | 0.38 | 0.51 | 0.49 |
| 98 | 19.57 | O 80% | 0.57 | 0.41 | 0.48 | 0.49 |
| 99 | 22.70 | O 70% | 0.32 | 0.08 | 0.22 | 0.21 |
| 100 | 23.55 | O 78% | 0.24 | 0.21 | 0.32 | 0.26 |
| 101 | 23.75 | O 75% | 0.40 | 0.13 | 0.29 | 0.28 |
| 102 | 24.19 | O 76% | 0.32 | −0.01 | −0.02 | 0.10 |
| 103 | 24.70 | O 77% | 0.31 | 0.15 | 0.18 | 0.22 |
| 104 | 24.74 | O 78% | 0.29 | −0.10 | 0.23 | 0.14 |
| 105 | 25.40 | O 77% | 0.43 | 0.04 | 0.31 | 0.26 |
| 106 | 25.49 | O 87% | 0.27 | −0.02 | 0.17 | 0.14 |
| 107 | 26.84 | O 74% | 0.24 | 0.16 | 0.29 | 0.23 |
| 108 | 27.56 | O 67% | 0.16 | 0.20 | 0.13 | 0.16 |
| 109 | 27.82 | O 81% | 0.15 | 0.28 | 0.20 | 0.21 |
| 110 | 27.89 | O 82% | 0.19 | 0.30 | 0.13 | 0.21 |
| 111 | 28.24 | O 77% | 0.16 | 0.23 | 0.14 | 0.18 |
| 112 | 28.42 | O 78% | 0.17 | 0.44 | 0.13 | 0.25 |
| 113 | 28.52 | O 79% | 0.06 | 0.16 | 0.06 | 0.09 |
| 114 | 28.68 | O 83% | 0.11 | 0.28 | 0.15 | 0.18 |
| 115 | 28.99 | O 76% | 0.14 | 0.30 | 0.14 | 0.20 |
| 116 | 28.99 | O 76% | 0.14 | 0.30 | 0.14 | 0.20 |
| 117 | 29.08 | O 76% | 0.12 | 0.28 | 0.11 | 0.17 |
| 118 | 29.20 | O 75% | 0.16 | 0.34 | 0.14 | 0.21 |
| 119 | 29.63 | O 71% | 0.11 | 0.33 | 0.14 | 0.19 |
| 120 | 30.09 | O 74% | 0.09 | 0.34 | 0.08 | 0.17 |

Over the whole mesh, with the branches numbered by frequency at each wave vector:

| Branch | Range (THz) | Mean γ | Its standard deviation | Heat capacity at 300 K (k) | Mostly |
| --- | --- | --- | --- | --- | --- |
| 1 | 0.54i to 0.67 | 3.80 | 4.09 | 0.945 | Ag 27% |
| 2 | 0.15 to 0.92 | 2.65 | 2.09 | 0.999 | Ag 28% |
| 3 | 0.38 to 1.05 | 1.11 | 2.25 | 0.998 | Ag 29% |
| 4 | 0.78 to 1.21 | 0.47 | 1.23 | 0.998 | Ag 33% |
| 5 | 0.84 to 1.27 | 1.04 | 0.97 | 0.997 | Ag 40% |
| 6 | 1.09 to 1.34 | 1.39 | 0.86 | 0.997 | Ag 39% |
| 7 | 1.16 to 1.46 | 1.22 | 0.82 | 0.996 | Ag 30% |
| 8 | 1.25 to 1.52 | 1.33 | 0.70 | 0.996 | Ag 33% |
| 9 | 1.29 to 1.65 | 1.40 | 0.51 | 0.995 | Ag 30% |
| 10 | 1.48 to 1.75 | 1.41 | 0.53 | 0.995 | Ag 31% |
| 11 | 1.55 to 1.81 | 1.43 | 0.40 | 0.994 | Ag 29% |
| 12 | 1.66 to 1.87 | 1.42 | 0.42 | 0.993 | Ag 36% |
| 13 | 1.75 to 1.92 | 1.38 | 0.40 | 0.993 | Ag 40% |
| 14 | 1.86 to 1.99 | 1.50 | 0.42 | 0.992 | Ag 42% |
| 15 | 1.90 to 2.09 | 1.59 | 0.50 | 0.992 | Ag 37% |
| 16 | 1.99 to 2.14 | 1.47 | 0.46 | 0.991 | Ag 34% |
| 17 | 2.04 to 2.25 | 1.21 | 0.37 | 0.990 | Ag 33% |
| 18 | 2.13 to 2.32 | 1.22 | 0.38 | 0.990 | O 31% |
| 19 | 2.15 to 2.41 | 1.01 | 0.41 | 0.989 | O 32% |
| 20 | 2.26 to 2.49 | 0.71 | 0.38 | 0.988 | Ag 30% |
| 21 | 2.43 to 2.63 | 1.02 | 0.32 | 0.987 | O 33% |
| 22 | 2.52 to 2.75 | 1.20 | 0.29 | 0.986 | O 35% |
| 23 | 2.59 to 2.76 | 1.31 | 0.25 | 0.985 | O 38% |
| 24 | 2.64 to 2.91 | 1.21 | 0.27 | 0.984 | O 42% |
| 25 | 2.78 to 3.02 | 1.21 | 0.23 | 0.982 | O 44% |
| 26 | 2.81 to 3.19 | 1.09 | 0.23 | 0.981 | O 44% |
| 27 | 2.96 to 3.23 | 1.13 | 0.25 | 0.980 | O 40% |
| 28 | 3.04 to 3.28 | 1.13 | 0.25 | 0.979 | O 41% |
| 29 | 3.12 to 3.36 | 1.13 | 0.20 | 0.978 | O 40% |
| 30 | 3.25 to 3.44 | 1.17 | 0.23 | 0.977 | O 41% |
| 31 | 3.32 to 3.54 | 1.38 | 0.22 | 0.975 | O 39% |
| 32 | 3.40 to 3.60 | 1.26 | 0.23 | 0.974 | O 40% |
| 33 | 3.52 to 3.71 | 1.28 | 0.18 | 0.973 | O 39% |
| 34 | 3.57 to 3.80 | 1.37 | 0.20 | 0.972 | O 44% |
| 35 | 3.67 to 3.91 | 1.24 | 0.24 | 0.970 | O 51% |
| 36 | 3.78 to 4.01 | 1.34 | 0.21 | 0.968 | O 51% |
| 37 | 3.85 to 4.10 | 1.51 | 0.28 | 0.966 | O 47% |
| 38 | 3.95 to 4.22 | 1.55 | 0.21 | 0.965 | O 47% |
| 39 | 4.06 to 4.38 | 1.54 | 0.22 | 0.963 | O 51% |
| 40 | 4.20 to 4.48 | 1.49 | 0.28 | 0.961 | O 53% |
| 41 | 4.31 to 4.67 | 1.64 | 0.28 | 0.959 | O 49% |
| 42 | 4.41 to 4.74 | 1.50 | 0.28 | 0.957 | O 52% |
| 43 | 4.60 to 5.03 | 1.60 | 0.38 | 0.952 | O 44% |
| 44 | 4.72 to 5.11 | 1.47 | 0.20 | 0.949 | O 46% |
| 45 | 4.89 to 5.28 | 1.43 | 0.25 | 0.946 | O 52% |
| 46 | 4.98 to 5.44 | 1.38 | 0.22 | 0.944 | O 54% |
| 47 | 5.17 to 5.63 | 1.07 | 0.52 | 0.941 | O 62% |
| 48 | 5.33 to 5.77 | 1.14 | 0.43 | 0.938 | O 59% |
| 49 | 5.42 to 5.78 | 0.76 | 0.51 | 0.935 | O 66% |
| 50 | 5.62 to 5.89 | 1.13 | 0.55 | 0.932 | O 59% |
| 51 | 5.77 to 6.03 | 1.00 | 0.54 | 0.930 | O 55% |
| 52 | 5.86 to 6.09 | 1.06 | 0.56 | 0.927 | O 57% |
| 53 | 6.02 to 6.23 | 0.23 | 0.14 | 0.924 | O 69% |
| 54 | 6.18 to 6.37 | 0.25 | 0.15 | 0.921 | O 69% |
| 55 | 6.27 to 6.52 | 0.29 | 0.13 | 0.917 | O 75% |
| 56 | 6.40 to 6.61 | 0.32 | 0.14 | 0.915 | O 73% |
| 57 | 6.51 to 6.71 | 0.35 | 0.12 | 0.912 | O 75% |
| 58 | 6.63 to 6.82 | 0.36 | 0.10 | 0.909 | O 71% |
| 59 | 6.68 to 6.91 | 0.45 | 0.13 | 0.907 | O 73% |
| 60 | 6.81 to 6.99 | 0.46 | 0.14 | 0.905 | O 68% |
| 61 | 6.86 to 7.05 | 0.51 | 0.12 | 0.903 | O 70% |
| 62 | 6.97 to 7.16 | 0.48 | 0.14 | 0.900 | O 70% |
| 63 | 7.10 to 7.48 | 0.40 | 0.10 | 0.896 | O 73% |
| 64 | 7.22 to 7.62 | 0.40 | 0.10 | 0.893 | O 77% |
| 65 | 7.33 to 7.84 | 0.23 | 0.07 | 0.888 | O 82% |
| 66 | 7.56 to 7.99 | 0.49 | 0.15 | 0.881 | O 83% |
| 67 | 8.02 to 8.66 | 0.35 | 0.07 | 0.862 | O 86% |
| 68 | 8.15 to 8.88 | 0.36 | 0.09 | 0.855 | O 86% |
| 69 | 8.56 to 9.14 | 0.16 | 0.06 | 0.848 | O 82% |
| 70 | 8.82 to 9.40 | 0.16 | 0.07 | 0.842 | O 82% |
| 71 | 9.06 to 9.51 | −0.29 | 0.09 | 0.834 | O 78% |
| 72 | 9.32 to 9.67 | −0.13 | 0.13 | 0.827 | O 80% |
| 73 | 9.55 to 9.88 | 0.01 | 0.13 | 0.821 | O 82% |
| 74 | 9.71 to 9.93 | 0.00 | 0.08 | 0.817 | O 82% |
| 75 | 9.77 to 10.03 | 0.05 | 0.08 | 0.814 | O 82% |
| 76 | 9.92 to 10.10 | 0.05 | 0.08 | 0.811 | O 83% |
| 77 | 10.02 to 10.19 | 0.06 | 0.07 | 0.808 | O 81% |
| 78 | 10.12 to 10.35 | 0.10 | 0.08 | 0.804 | O 84% |
| 79 | 10.19 to 10.49 | 0.16 | 0.07 | 0.800 | O 84% |
| 80 | 10.30 to 10.61 | 0.22 | 0.10 | 0.796 | O 86% |
| 81 | 10.47 to 10.67 | 0.34 | 0.08 | 0.792 | O 89% |
| 82 | 10.61 to 10.90 | 0.38 | 0.07 | 0.785 | O 88% |
| 83 | 10.85 to 10.98 | 0.39 | 0.02 | 0.780 | O 89% |
| 84 | 10.96 to 11.15 | 0.36 | 0.04 | 0.776 | O 88% |
| 85 | 11.05 to 11.35 | 0.40 | 0.04 | 0.771 | O 88% |
| 86 | 11.22 to 11.53 | 0.37 | 0.01 | 0.764 | O 89% |
| 87 | 14.33 to 14.59 | 0.49 | 0.04 | 0.652 | O 61% |
| 88 | 14.67 to 14.81 | 0.35 | 0.05 | 0.642 | O 60% |
| 89 | 14.82 to 14.95 | 0.52 | 0.04 | 0.636 | O 64% |
| 90 | 15.08 to 15.25 | 0.35 | 0.04 | 0.627 | O 67% |
| 91 | 15.22 to 15.66 | 0.37 | 0.06 | 0.615 | V 52% |
| 92 | 15.65 to 15.86 | 0.33 | 0.06 | 0.603 | V 57% |
| 93 | 15.86 to 16.00 | 0.32 | 0.05 | 0.598 | V 58% |
| 94 | 16.18 to 16.38 | 0.31 | 0.02 | 0.585 | V 52% |
| 95 | 16.49 to 16.63 | 0.08 | 0.03 | 0.574 | O 78% |
| 96 | 16.63 to 16.84 | 0.06 | 0.02 | 0.570 | O 79% |
| 97 | 19.40 to 21.18 | 0.43 | 0.04 | 0.451 | O 79% |
| 98 | 19.51 to 22.51 | 0.40 | 0.07 | 0.434 | O 79% |
| 99 | 21.29 to 22.74 | 0.26 | 0.04 | 0.385 | O 75% |
| 100 | 21.68 to 23.64 | 0.25 | 0.05 | 0.356 | O 75% |
| 101 | 23.39 to 24.50 | 0.19 | 0.05 | 0.335 | O 74% |
| 102 | 24.10 to 24.86 | 0.18 | 0.10 | 0.316 | O 74% |
| 103 | 24.48 to 25.23 | 0.15 | 0.09 | 0.307 | O 77% |
| 104 | 24.78 to 25.48 | 0.17 | 0.06 | 0.300 | O 81% |
| 105 | 25.29 to 26.29 | 0.18 | 0.06 | 0.290 | O 82% |
| 106 | 25.50 to 26.79 | 0.26 | 0.04 | 0.278 | O 80% |
| 107 | 26.72 to 27.43 | 0.23 | 0.01 | 0.253 | O 74% |
| 108 | 27.44 to 27.73 | 0.21 | 0.03 | 0.241 | O 75% |
| 109 | 27.72 to 28.00 | 0.18 | 0.05 | 0.236 | O 76% |
| 110 | 27.90 to 28.14 | 0.20 | 0.02 | 0.232 | O 82% |
| 111 | 28.13 to 28.38 | 0.17 | 0.02 | 0.228 | O 78% |
| 112 | 28.34 to 28.57 | 0.19 | 0.05 | 0.224 | O 77% |
| 113 | 28.49 to 28.71 | 0.19 | 0.03 | 0.220 | O 77% |
| 114 | 28.61 to 28.82 | 0.19 | 0.02 | 0.217 | O 78% |
| 115 | 28.79 to 29.00 | 0.17 | 0.02 | 0.214 | O 78% |
| 116 | 28.87 to 29.12 | 0.20 | 0.01 | 0.212 | O 78% |
| 117 | 29.09 to 29.25 | 0.18 | 0.01 | 0.209 | O 76% |
| 118 | 29.18 to 29.56 | 0.18 | 0.01 | 0.204 | O 74% |
| 119 | 29.57 to 30.09 | 0.19 | 0.01 | 0.197 | O 73% |
| 120 | 30.07 to 30.73 | 0.18 | 0.01 | 0.185 | O 72% |

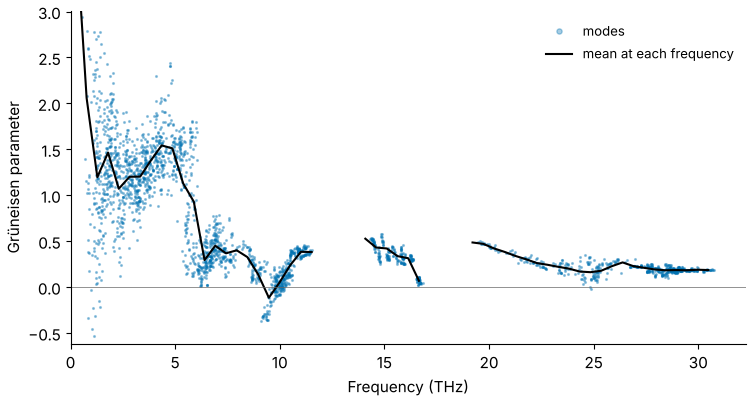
The volume Grüneisen parameters of 2,500 modes of S159 picked at random from the mesh, of which 31 lie outside the plot. A positive one softens as the crystal swells. Modes with a negative one hold 4.6% of the heat capacity at 300 K.

#### Expansion to first order

Warming at a fixed cell builds up a thermal pressure, positive in compression, whose slope with temperature is Σ c·γᵢ/V over the modes, where c is a mode's heat capacity. Letting the cell yield turns that into α = S·Σ c·γ/V. At 300 K, Cv = 2.3036 k per atom and V = 15.387 Å³ per atom, so Cv/V = 2.0670 MPa/K.

| Direction | γ, weighted by heat capacity | Thermal pressure's slope (MPa/K) | α (10⁻⁶/K) |
| --- | --- | --- | --- |
| xx | 0.713 | 1.475 | 3.32 |
| yy | 0.750 | 1.550 | 7.72 |
| zz | 1.103 | 2.280 | 36.83 |
| yz | 0.000 | 0.000 | 0.00 |
| xz | 0.233 | 0.481 | 1.97 |
| xy | 0.000 | 0.000 | 0.00 |

The first three add up to a volume coefficient of 47.9×10⁻⁶/K, and the shears are engineering strains. The tensor's principal values are 3.3, 7.7, 36.9×10⁻⁶/K. Zero-point motion alone swells the static cell by 0.68% in volume. The heat capacity at constant pressure adds T·V·α·C·α, which is 0.0340 k per atom at 300 K.

| T (K) | γ = αBV/Cv | α along a (10⁻⁶/K) | along b | along c | α volume | Volume over the static one (%) | Cp (J/(K mol of atoms)) |
| --- | --- | --- | --- | --- | --- | --- | --- |
| 30 | 1.030 | −3.47 | 1.91 | −2.63 | 10.59 | 0.694 | 3.158 |
| 40 | 1.061 | −2.89 | 2.60 | −0.11 | 15.82 | 0.707 | 4.584 |
| 50 | 1.075 | −2.10 | 3.22 | 2.83 | 20.62 | 0.725 | 5.902 |
| 75 | 1.050 | −0.27 | 4.40 | 9.33 | 29.77 | 0.789 | 8.735 |
| 100 | 0.997 | 0.91 | 5.23 | 13.70 | 35.51 | 0.871 | 10.989 |
| 125 | 0.948 | 1.63 | 5.83 | 16.45 | 39.18 | 0.965 | 12.778 |
| 150 | 0.906 | 2.08 | 6.29 | 18.20 | 41.67 | 1.066 | 14.222 |
| 200 | 0.844 | 2.66 | 6.95 | 20.12 | 44.76 | 1.283 | 16.442 |
| 250 | 0.800 | 3.04 | 7.39 | 21.05 | 46.62 | 1.512 | 18.117 |
| 300 | 0.767 | 3.32 | 7.72 | 21.57 | 47.87 | 1.748 | 19.436 |
| 350 | 0.743 | 3.54 | 7.98 | 21.88 | 48.76 | 1.990 | 20.490 |
| 400 | 0.725 | 3.71 | 8.18 | 22.08 | 49.42 | 2.236 | 21.337 |
| 450 | 0.711 | 3.85 | 8.34 | 22.23 | 49.92 | 2.484 | 22.023 |
| 500 | 0.700 | 3.95 | 8.47 | 22.33 | 50.31 | 2.735 | 22.583 |
| 600 | 0.685 | 4.11 | 8.65 | 22.47 | 50.86 | 3.241 | 23.434 |
| 700 | 0.675 | 4.21 | 8.78 | 22.55 | 51.22 | 3.751 | 24.044 |
| 800 | 0.668 | 4.29 | 8.87 | 22.60 | 51.47 | 4.265 | 24.504 |

Under 30 K the mesh is too coarse for the few modes that count. By 900 K the strain from warming has passed 1.7% in the mean or 3% in one direction, and a theory of first order gives no value.

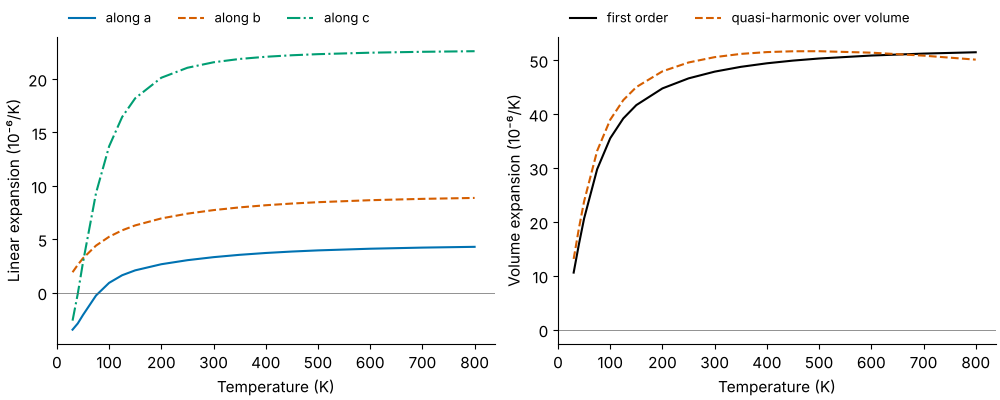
The coefficients of thermal expansion of S159, along the conventional cell's axes to first order (left) and of its volume (right). The first-order curves end before the strain from warming passes 1.7% in the mean or 3% in one direction. The quasi-harmonic curve ends where its least free energy leaves the volumes in the fit, or at 1,000 K.

#### The quasi-harmonic approximation over volume

At each of these volumes the cell's shape and the atoms were relaxed in the static potential, and the phonons were calculated again. Energies are in meV per atom, the static one being measured from the static minimum.

| Change (%) | Volume (Å³/atom) | Static energy | Static pressure (GPa) | Lowest mode (THz) | Mean (THz) | Phonons' free energy at 0 K | 300 K | 600 K | 900 K | In the fit |
| --- | --- | --- | --- | --- | --- | --- | --- | --- | --- | --- |
| −3.5 | 14.848 | 2.24 | 1.405 | 0.59i | 10.578 | 65.62 | 23.69 | −81.04 | −222.13 | no |
| −2.0 | 15.079 | 0.70 | 0.750 | 0.60i | 10.512 | 65.22 | 22.73 | −82.78 | −224.66 | no |
| −1.0 | 15.233 | 0.17 | 0.360 | 0.51i | 10.477 | 64.99 | 22.00 | −84.30 | −227.07 | yes |
| 0.0 | 15.387 | 0.00 | 0.002 | 0.53i | 10.436 | 64.74 | 21.23 | −85.77 | −229.23 | yes |
| 1.0 | 15.540 | 0.15 | −0.322 | 0.52i | 10.403 | 64.53 | 20.75 | −86.64 | −230.53 | yes |
| 2.0 | 15.694 | 0.61 | −0.624 | 0.55i | 10.369 | 64.32 | 20.18 | −87.70 | −232.09 | yes |
| 3.5 | 15.925 | 1.82 | −1.044 | 0.56i | 10.320 | 64.02 | 19.39 | −89.17 | −234.25 | yes |
| 5.0 | 16.156 | 3.60 | −1.426 | 0.56i | 10.271 | 63.72 | 18.53 | −90.76 | −236.60 | yes |
| 7.0 | 16.464 | 6.06 | −1.580 | 0.54i | 10.234 | 63.49 | 17.22 | −93.36 | −240.50 | no |
| 9.5 | 16.848 | 10.29 | −1.932 | 0.53i | 10.193 | 63.23 | 16.59 | −94.53 | −242.21 | no |

Modes that are imaginary or under 0.1 THz are left out of the sums, and take their entropy with them. So the fit uses the longest run of volumes round the static one in which a real lowest mode keeps a third of its frequency, the share that is left out changes by under 0.05%, the cell relaxed, and the results lie on smooth curves.

The static energy is fitted by a third-order Birch–Murnaghan curve, which gives the calculated pressures within 0.01 GPa, and the phonons' free energy by a parabola, which misses it at 300 K by at most 0.105 meV per atom. Their sum F is least at the equilibrium volume. There B = V·∂²F/∂V², α = (∂s/∂V)/B with s the entropy, and Cp = Cv + T·V·B·α².

| T (K) | Volume (Å³/atom) | B (GPa) | α volume (10⁻⁶/K) | The same to first order | Cp (J/(K mol of atoms)) |
| --- | --- | --- | --- | --- | --- |
| 0 | 15.4959 | 33.0 | 0.0 | 0.0 | 0.000 |
| 50 | 15.5042 | 33.0 | 23.8 | 20.6 | 5.949 |
| 75 | 15.5153 | 33.0 | 33.2 | 29.8 | 8.781 |
| 100 | 15.5293 | 32.9 | 38.9 | 35.5 | 11.028 |
| 125 | 15.5453 | 32.8 | 42.6 | 39.2 | 12.809 |
| 150 | 15.5623 | 32.7 | 45.0 | 41.7 | 14.246 |
| 200 | 15.5986 | 32.5 | 47.9 | 44.8 | 16.453 |
| 250 | 15.6369 | 32.4 | 49.6 | 46.6 | 18.116 |
| 300 | 15.6759 | 32.2 | 50.6 | 47.9 | 19.422 |
| 350 | 15.7158 | 32.1 | 51.2 | 48.8 | 20.461 |
| 400 | 15.7564 | 32.0 | 51.5 | 49.4 | 21.292 |
| 450 | 15.7971 | 31.8 | 51.7 | 49.9 | 21.960 |
| 500 | 15.8379 | 31.7 | 51.7 | 50.3 | 22.501 |
| 600 | 15.9198 | 31.6 | 51.4 | 50.9 | 23.308 |
| 700 | 16.0013 | 31.4 | 50.8 | 51.2 | 23.869 |
| 800 | 16.0823 | 31.3 | 50.1 | 51.5 | 24.273 |

By 900 K the least free energy has left the volumes in the fit, and no value is given.

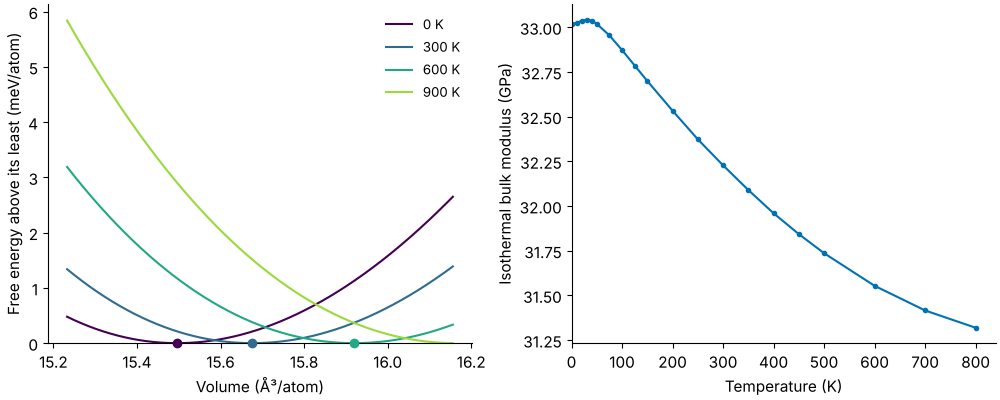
The fitted quasi-harmonic free energy of S159 against volume, each curve measured from its own lowest value, with a dot on each minimum that lies inside the range (left). The bulk modulus is the curvature at the minimum (right).

#### Error bars

The first-order calculation was repeated with a supercell of 1200 atoms, a mesh of 6×6×6 and strains of ±1.0%. Its lowest mode is 0.47i THz. At 300 K the two runs give the following.

| Run | α along a (10⁻⁶/K) | along b | along c | α volume | γ = αBV/Cv | Static B (GPa) | Cp (J/(K mol of atoms)) | Entropy (J/(K mol of atoms)) |
| --- | --- | --- | --- | --- | --- | --- | --- | --- |
| Main | 3.32 | 7.72 | 21.57 | 47.87 | 0.77 | 33.13 | 19.44 | 26.43 |
| Repeated | 17.74 | 0.99 | 46.88 | 57.17 | 0.93 | 33.46 | 19.47 | 26.40 |

The fit over volume was repeated without an outer volume.

| Fit | B (GPa) | α volume (10⁻⁶/K) |
| --- | --- | --- |
| All volumes | 32.23 | 50.56 |
| Without the smallest | 28.77 | 52.42 |
| Without the largest | 35.16 | 44.26 |

| Value | Source | Arithmetic | Change |
| --- | --- | --- | --- |
| Volume expansion, first order (10⁻⁶/K) | supercell, mesh and strain | 57.17 − 47.87 | 9.30 |
| Volume expansion, first order (10⁻⁶/K) | the two theories | 50.56 − 47.87 | 2.69 |
| Volume expansion, quasi-harmonic over volume (10⁻⁶/K) | the two theories | 47.87 − 50.56 | −2.69 |
| Volume expansion, quasi-harmonic over volume (10⁻⁶/K) | the fit's range | 44.26 − 50.56 | −6.30 |
| Grüneisen parameter, αBV/Cv | supercell, mesh and strain | 0.93 − 0.77 | 0.16 |
| Grüneisen parameter, αBV/Cv | the two theories | 2.69 × 0.0160, which is BV/Cv in 10⁶ K | 0.04 |
| Cp (J/(K mol of atoms)) | supercell, mesh and strain | 19.47 − 19.44 | 0.03 |
| Cp (J/(K mol of atoms)) | the expansion's bar | 2 × 9.68/47.87 × 0.28, which is Cp − Cv | 0.11 |
| Vibrational entropy (J/(K mol of atoms)) | supercell, mesh and strain | 26.40 − 26.43 | −0.03 |
| Static bulk modulus (GPa) | supercell, mesh and strain | 33.46 − 33.13 | 0.33 |
| Bulk modulus, quasi-harmonic over volume (GPa) | the fit's range | 28.77 − 32.23 | −3.46 |

A value's bar is the root of the sum of the squares of its changes, and at least one in the last place that is printed.

### The polymorph's values

| At 300 K | Value | Error bar | The bar covers |
| --- | --- | --- | --- |
| Volume expansion, first order (10⁻⁶/K) | 47.9 | ±9.7 | supercell, mesh and strain; the two theories |
| Volume expansion, quasi-harmonic over volume (10⁻⁶/K) | 50.6 | ±6.9 | the two theories; the fit's range |
| Grüneisen parameter, αBV/Cv | 0.77 | ±0.16 | supercell, mesh and strain; the two theories |
| Cp (J/(K mol of atoms)) | 19.44 | ±0.11 | supercell, mesh and strain; the expansion's bar |
| Vibrational entropy (J/(K mol of atoms)) | 26.43 | ±0.03 | supercell, mesh and strain |
| Static bulk modulus (GPa) | 33.1 | ±0.3 | supercell, mesh and strain |
| Bulk modulus, quasi-harmonic over volume (GPa) | 32.2 | ±3.5 | the fit's range |
| Cp (J/(g K)) | 0.513 | ±0.003 | supercell, mesh and strain; the expansion's bar |
| Debye temperature of the hot limit, from the mean square frequency (K) | 855 | not calculated | nothing |

The linear expansion of S159 at 300 K, to first order and in 10⁻⁶/K, is:

| Run | Along a | Along b | Along c | Least principal value | Middle | Greatest |
| --- | --- | --- | --- | --- | --- | --- |
| Main | 3.3 | 7.7 | 21.6 | 3.3 | 7.7 | 36.9 |
| Repeated with other settings | 17.7 | 1.0 | 46.9 | 1.0 | 7.8 | 48.4 |

As a test, six supercells were drawn from the harmonic phonons' own distribution of displacements, with zero-point motion. This is the rms force that the harmonic constants miss in them, as a share of the whole, at the first of 100, 300 and 600 K where it passes 40%. The test's supercell is smaller than the phonons', and has harmonic constants of its own. A large share need not shift an element's mean frequency much.

| T (K) | All atoms of S159 | O | K | V | Rb | Ag | Au |
| --- | --- | --- | --- | --- | --- | --- | --- |
| 300 | 33% | 37% | 49% | 28% | 61% | 57% | 23% |
| 600 | 55% | 60% | 63% | 44% | 67% | 80% | 34% |

No bar covers anharmonicity beyond the quasi-harmonic level or the functional's error. The two runs' linear values differ by over half of their range, so the anisotropy isn't resolved. With the force constants interpolated between the supercell's own wave vectors, S159 has imaginary modes down to 0.55i THz, which are left out of any sum that meets them. At q = (−2/15, 4/15, 2/15) in the conventional cell's reciprocal axes, interpolation gives 0.55i THz, and a supercell that holds that wave vector gives 0.30 THz. So that mode is an artefact of the interpolation. False softness tends to overstate the atoms' thermal motion, and makes other values that hang on the lowest modes less sure. In S159 55% of the rms force at 600 K isn't harmonic, so its values at that temperature and above are rough. For Rb in S159 61% of the rms force isn't harmonic at 300 K, so that element's motion is rough from there. No separate long-range electric term is added to the phonons, so the splitting of longitudinal from transverse optical modes is missing at Γ and rough near it. Values above room temperature assume that the phase survives.

The route over volume fits a parabola to the phonons' free energy and entropy. On the same volumes, other polynomials give:

| T (K) | Fit | Volume expansion (10⁻⁶/K) | Bulk modulus (GPa) |
| --- | --- | --- | --- |
| 600 | Parabola, as above | 51.4 | 31.6 |
| 600 | Cubic | 89.6 | 17.8 |
| 600 | Quartic | 60.2 | 29.8 |

So these quasi-harmonic values hang on the fit's order, which no bar covers. The higher orders also follow the noise more, so they don't replace the parabola's.



## Thermal conductivity of the lattice of polymorph S159

The phonons here are calculated in the learned interatomic potential that was used for the structure search.

Phonons carry heat in two ways. Each mode travels as a particle until it is scattered, which gives κ = Σ c·v·v·τ/V from its heat capacity c, group velocity v and lifetime τ. Where branches lie closer together than their widths, heat also passes between them like a wave. That second part, the coherence, comes from the terms of the Green–Kubo formula that join two different branches at one wave vector, each weighted by a Lorentzian of their difference in frequency with the sum of their widths. It is negligible in simple crystals, but its share grows with temperature, and it can dominate in large or soft cells. Both need the modes' widths, and so the cubic part of the energy.

### Polymorph S159

The structure (40 atoms in the primitive cell) is at rest in the potential, and its harmonic constants come from a supercell of 2840 atoms.

#### How anharmonic it is

Six supercells were drawn at each temperature from the harmonic phonons' own distribution of displacements, with zero-point motion and without modes under 0.3 THz. The measure is the rms of the force that the harmonic constants miss, over the rms of the whole force. The test's supercell is smaller than the phonons', and has harmonic constants of its own. Perturbation theory is taken here to be rough where that passes 0.4.

| T (K) | All atoms | O | K | V | Rb | Ag | Au |
| --- | --- | --- | --- | --- | --- | --- | --- |
| 100 | 0.193 | 0.201 | 0.269 | 0.180 | 0.290 | 0.371 | 0.170 |
| 300 | 0.334 | 0.366 | 0.487 | 0.282 | 0.611 | 0.566 | 0.228 |
| 600 | 0.548 | 0.595 | 0.632 | 0.440 | 0.666 | 0.803 | 0.340 |

#### Third-order force constants

Each atom of the primitive cell was moved by ±0.03 Å along each axis, together with each atom within 5.46 Å of it, in a supercell of 160 atoms. That took 61,416 supercells. From the force F on a third atom, Φ = −[F(+,+) − F(+,−) − F(−,+) + F(−,−)]/(4h²), where h is the step. The constants were kept for the 35,026 ordered sets of three atoms, the first in the primitive cell, that all lie within that range of one another. They should not depend on the order of the three, and averaging over the orders changed them by 0.62%. They should also sum to zero over any one atom, since moving the whole crystal costs nothing. The cut-off breaks that rule slightly, and restoring it changed them by 0.74%.

#### Widths

A mode decays into two others, or merges with one, at a rate given by the golden rule, and its width is that rate over 2π. The sum runs over a mesh of 120 wave vectors, of which 40 are distinct, with tetrahedra for the conservation of energy. Natural isotopes add a width that doesn't depend on temperature. Widths here are full widths in THz, and a lifetime is τ = 1/(2π × width). These are the optical modes at Γ. The rule fails for a mode that is wider than its frequency, and overstates the isotopes' width in a flat branch. No separate long-range electric term is added to the phonons, so the splitting of longitudinal from transverse optical modes is missing at Γ and rough near it.

| Mode | THz | Width at 100 K | 300 K | 600 K | From isotopes | Lifetime at 300 K (ps) |
| --- | --- | --- | --- | --- | --- | --- |
| 4 | 0.80 | 0.0950 | 0.3011 | 0.6062 | 0.0000 | 0.529 |
| 5 | 0.95 | 0.1355 | 0.4222 | 0.8481 | 0.0000 | 0.377 |
| 6 | 1.11 | 0.2063 | 0.6331 | overdamped | 0.0001 | 0.251 |
| 7 | 1.14 | 0.0721 | 0.2334 | 0.4709 | 0.0000 | 0.682 |
| 8 | 1.24 | 0.1211 | 0.3863 | 0.7782 | 0.0000 | 0.412 |
| 9 | 1.28 | 0.0997 | 0.3140 | 0.6313 | 0.0002 | 0.507 |
| 10 | 1.56 | 0.1297 | 0.4089 | 0.8224 | 0.0001 | 0.389 |
| 11 | 1.62 | 0.1234 | 0.3819 | 0.7665 | 0.0001 | 0.417 |
| 12 | 1.65 | 0.0724 | 0.2293 | 0.4614 | 0.0001 | 0.694 |
| 13 | 1.75 | 0.0899 | 0.2798 | 0.5619 | 0.0004 | 0.568 |
| 14 | 1.89 | 0.0972 | 0.3040 | 0.6111 | 0.0010 | 0.522 |
| 15 | 1.96 | 0.1018 | 0.3280 | 0.6616 | 0.0000 | 0.485 |
| 16 | 1.99 | 0.0898 | 0.2781 | 0.5583 | 0.0004 | 0.572 |
| 17 | 2.15 | 0.1746 | 0.5448 | 1.0947 | 0.0002 | 0.292 |
| 18 | 2.16 | 0.1348 | 0.4213 | 0.8467 | 0.0002 | 0.378 |
| 19 | 2.29 | 0.1373 | 0.4250 | 0.8534 | 0.0001 | 0.374 |
| 20 | 2.40 | 0.1549 | 0.4792 | 0.9621 | 0.0001 | 0.332 |
| 21 | 2.47 | 0.0864 | 0.2700 | 0.5426 | 0.0001 | 0.589 |
| 22 | 2.68 | 0.1403 | 0.4347 | 0.8730 | 0.0002 | 0.366 |
| 23 | 2.74 | 0.1234 | 0.3980 | 0.8031 | 0.0001 | 0.400 |
| 24 | 2.85 | 0.1727 | 0.5355 | 1.0757 | 0.0002 | 0.297 |
| 25 | 2.90 | 0.1800 | 0.5636 | 1.1336 | 0.0001 | 0.282 |
| 26 | 2.91 | 0.1514 | 0.4742 | 0.9537 | 0.0001 | 0.336 |
| 27 | 3.00 | 0.1345 | 0.4312 | 0.8698 | 0.0003 | 0.369 |
| 28 | 3.01 | 0.1099 | 0.3507 | 0.7070 | 0.0004 | 0.453 |
| 29 | 3.17 | 0.1476 | 0.4566 | 0.9173 | 0.0002 | 0.348 |
| 30 | 3.30 | 0.1645 | 0.5121 | 1.0299 | 0.0001 | 0.311 |
| 31 | 3.48 | 0.2158 | 0.6552 | 1.3137 | 0.0024 | 0.242 |
| 32 | 3.51 | 0.1662 | 0.5046 | 1.0117 | 0.0005 | 0.315 |
| 33 | 3.56 | 0.1483 | 0.4762 | 0.9622 | 0.0002 | 0.334 |
| 34 | 3.63 | 0.1463 | 0.4497 | 0.9033 | 0.0006 | 0.353 |
| 35 | 3.63 | 0.1973 | 0.6116 | 1.2300 | 0.0004 | 0.260 |
| 36 | 4.00 | 0.2653 | 0.8152 | 1.6372 | 0.0005 | 0.195 |
| 37 | 4.01 | 0.1461 | 0.4563 | 0.9193 | 0.0003 | 0.349 |
| 38 | 4.05 | 0.2092 | 0.6375 | 1.2801 | 0.0004 | 0.250 |
| 39 | 4.18 | 0.1519 | 0.4695 | 0.9445 | 0.0003 | 0.339 |
| 40 | 4.39 | 0.1504 | 0.4618 | 0.9293 | 0.0009 | 0.344 |
| 41 | 4.58 | 0.1821 | 0.5633 | 1.1339 | 0.0009 | 0.282 |
| 42 | 4.71 | 0.1584 | 0.4945 | 0.9980 | 0.0002 | 0.322 |
| 43 | 4.76 | 0.2148 | 0.6463 | 1.2959 | 0.0010 | 0.246 |
| 44 | 4.91 | 0.1438 | 0.4517 | 0.9119 | 0.0007 | 0.352 |
| 45 | 5.07 | 0.1504 | 0.4786 | 0.9679 | 0.0016 | 0.331 |
| 46 | 5.32 | 0.1737 | 0.5355 | 1.0790 | 0.0014 | 0.296 |
| 47 | 5.35 | 0.1112 | 0.3413 | 0.6910 | 0.0002 | 0.466 |
| 48 | 5.50 | 0.1079 | 0.3371 | 0.6833 | 0.0007 | 0.471 |
| 49 | 5.65 | 0.1347 | 0.4267 | 0.8649 | 0.0008 | 0.372 |
| 50 | 5.76 | 0.1076 | 0.3325 | 0.6733 | 0.0002 | 0.478 |
| 51 | 6.04 | 0.1355 | 0.4059 | 0.8162 | 0.0008 | 0.391 |
| 52 | 6.08 | 0.1165 | 0.3583 | 0.7244 | 0.0001 | 0.444 |
| 53 | 6.17 | 0.1309 | 0.3984 | 0.8028 | 0.0003 | 0.399 |
| 54 | 6.27 | 0.1159 | 0.3498 | 0.7069 | 0.0002 | 0.455 |
| 55 | 6.30 | 0.1506 | 0.4484 | 0.9013 | 0.0001 | 0.355 |
| 56 | 6.48 | 0.1102 | 0.3310 | 0.6651 | 0.0005 | 0.480 |
| 57 | 6.53 | 0.1574 | 0.4526 | 0.9061 | 0.0006 | 0.351 |
| 58 | 6.70 | 0.1188 | 0.3477 | 0.6970 | 0.0005 | 0.457 |
| 59 | 6.79 | 0.0963 | 0.2988 | 0.6082 | 0.0006 | 0.532 |
| 60 | 6.83 | 0.1134 | 0.3391 | 0.6819 | 0.0003 | 0.469 |
| 61 | 6.97 | 0.1647 | 0.4688 | 0.9372 | 0.0009 | 0.339 |
| 62 | 7.07 | 0.1341 | 0.3925 | 0.7878 | 0.0005 | 0.405 |
| 63 | 7.48 | 0.1197 | 0.3439 | 0.6892 | 0.0002 | 0.463 |
| 64 | 7.62 | 0.1108 | 0.3180 | 0.6371 | 0.0004 | 0.500 |
| 65 | 7.71 | 0.1319 | 0.3903 | 0.7861 | 0.0004 | 0.407 |
| 66 | 7.90 | 0.1403 | 0.3976 | 0.7965 | 0.0001 | 0.400 |
| 67 | 8.06 | 0.1238 | 0.3582 | 0.7200 | 0.0000 | 0.444 |
| 68 | 8.44 | 0.1323 | 0.3701 | 0.7403 | 0.0004 | 0.430 |
| 69 | 8.65 | 0.1201 | 0.3287 | 0.6574 | 0.0006 | 0.483 |
| 70 | 8.82 | 0.1038 | 0.2950 | 0.5966 | 0.0007 | 0.538 |
| 71 | 9.25 | 0.1206 | 0.3402 | 0.6863 | 0.0006 | 0.467 |
| 72 | 9.52 | 0.0714 | 0.2110 | 0.4288 | 0.0006 | 0.752 |
| 73 | 9.73 | 0.0812 | 0.2302 | 0.4630 | 0.0013 | 0.687 |
| 74 | 9.86 | 0.0817 | 0.2256 | 0.4530 | 0.0013 | 0.701 |
| 75 | 9.89 | 0.0618 | 0.1771 | 0.3595 | 0.0014 | 0.892 |
| 76 | 10.04 | 0.0886 | 0.2383 | 0.4753 | 0.0022 | 0.662 |
| 77 | 10.14 | 0.0818 | 0.2245 | 0.4520 | 0.0007 | 0.707 |
| 78 | 10.25 | 0.0598 | 0.1617 | 0.3240 | 0.0011 | 0.977 |
| 79 | 10.47 | 0.1155 | 0.2980 | 0.5911 | 0.0018 | 0.531 |
| 80 | 10.49 | 0.1138 | 0.2937 | 0.5819 | 0.0016 | 0.539 |
| 81 | 10.50 | 0.1022 | 0.2786 | 0.5575 | 0.0014 | 0.568 |
| 82 | 10.86 | 0.1139 | 0.2676 | 0.5228 | 0.0016 | 0.591 |
| 83 | 10.94 | 0.1201 | 0.2901 | 0.5688 | 0.0034 | 0.542 |
| 84 | 11.04 | 0.1205 | 0.2885 | 0.5649 | 0.0030 | 0.546 |
| 85 | 11.05 | 0.1075 | 0.2642 | 0.5213 | 0.0052 | 0.591 |
| 86 | 11.41 | 0.1523 | 0.3589 | 0.7011 | 0.0044 | 0.438 |
| 87 | 14.32 | 0.1886 | 0.4683 | 0.9259 | 0.0000 | 0.340 |
| 88 | 14.81 | 0.1686 | 0.4099 | 0.8074 | 0.0000 | 0.388 |
| 89 | 14.94 | 0.1218 | 0.3019 | 0.5974 | 0.0014 | 0.525 |
| 90 | 15.15 | 0.1897 | 0.4380 | 0.8523 | 0.0036 | 0.360 |
| 91 | 15.21 | 0.1410 | 0.3315 | 0.6507 | 0.0003 | 0.480 |
| 92 | 15.81 | 0.1563 | 0.3321 | 0.6385 | 0.0024 | 0.476 |
| 93 | 15.91 | 0.1691 | 0.3609 | 0.6938 | 0.0049 | 0.435 |
| 94 | 16.38 | 0.1512 | 0.3141 | 0.6029 | 0.0000 | 0.507 |
| 95 | 16.52 | 0.0586 | 0.1361 | 0.2704 | 0.0111 | 1.08 |
| 96 | 16.67 | 0.0792 | 0.1793 | 0.3512 | 0.0424 | 0.718 |
| 97 | 19.47 | 0.0886 | 0.2679 | 0.5692 | 0.0000 | 0.594 |
| 98 | 19.57 | 0.0942 | 0.3139 | 0.6777 | 0.0018 | 0.504 |
| 99 | 22.70 | 0.1435 | 0.2775 | 0.5189 | 0.0008 | 0.572 |
| 100 | 23.55 | 0.1090 | 0.2408 | 0.4617 | 0.0007 | 0.659 |
| 101 | 23.75 | 0.0796 | 0.1888 | 0.3692 | 0.0033 | 0.828 |
| 102 | 24.19 | 0.0846 | 0.1968 | 0.3802 | 0.0011 | 0.804 |
| 103 | 24.70 | 0.0851 | 0.1919 | 0.3698 | 0.0063 | 0.803 |
| 104 | 24.74 | 0.0882 | 0.2120 | 0.4138 | 0.0065 | 0.728 |
| 105 | 25.40 | 0.1396 | 0.2876 | 0.5395 | 0.0067 | 0.541 |
| 106 | 25.49 | 0.2169 | 0.4248 | 0.7844 | 0.0048 | 0.371 |
| 107 | 26.84 | 0.0966 | 0.2097 | 0.3965 | 0.0063 | 0.737 |
| 108 | 27.56 | 0.0342 | 0.0998 | 0.1999 | 0.0077 | 1.48 |
| 109 | 27.82 | 0.0688 | 0.1512 | 0.2855 | 0.0095 | 0.990 |
| 110 | 27.89 | 0.0514 | 0.1101 | 0.2071 | 0.0041 | 1.39 |
| 111 | 28.24 | 0.0446 | 0.1161 | 0.2271 | 0.0149 | 1.22 |
| 112 | 28.42 | 0.0397 | 0.1034 | 0.2023 | 0.0302 | 1.19 |
| 113 | 28.52 | 0.0388 | 0.0881 | 0.1671 | 0.0098 | 1.63 |
| 114 | 28.68 | 0.0426 | 0.0811 | 0.1476 | 0.0144 | 1.67 |
| 115 | 28.99 | 0.0280 | 0.0544 | 0.0996 | 0.0207 | 2.12 |
| 116 | 28.99 | 0.0316 | 0.0761 | 0.1462 | 0.0236 | 1.60 |
| 117 | 29.08 | 0.0394 | 0.0921 | 0.1763 | 0.0082 | 1.59 |
| 118 | 29.20 | 0.0599 | 0.1455 | 0.2795 | 0.0373 | 0.870 |
| 119 | 29.63 | 0.0363 | 0.0819 | 0.1546 | 0.0039 | 1.85 |
| 120 | 30.09 | 0.0435 | 0.0847 | 0.1547 | 0.0000 | 1.88 |

Over the whole mesh at 300 K, with the branches numbered by frequency and the means weighted by heat capacity:

| Branch | Mean THz | Heat capacity (kJ/(m³ K)) | Mean speed (km/s) | Mean width (THz) | Particle conductivity (mW/(m K)) |
| --- | --- | --- | --- | --- | --- |
| 1 | 0.51 | 21.5 | 0.937 | 0.1958 | 22.1 |
| 2 | 0.72 | 22.2 | 1.151 | 0.1891 | 16.6 |
| 3 | 0.88 | 22.2 | 0.909 | 0.2013 | 9.9 |
| 4 | 1.03 | 22.4 | 0.742 | 0.2577 | 3.4 |
| 5 | 1.15 | 22.4 | 0.554 | 0.2914 | 2.0 |
| 6 | 1.24 | 22.4 | 0.456 | 0.2918 | 1.3 |
| 7 | 1.34 | 22.3 | 0.476 | 0.3044 | 1.2 |
| 8 | 1.41 | 22.3 | 0.578 | 0.3063 | 1.7 |
| 9 | 1.51 | 22.3 | 0.600 | 0.2915 | 2.0 |
| 10 | 1.60 | 22.3 | 0.482 | 0.2847 | 1.3 |
| 11 | 1.68 | 22.3 | 0.511 | 0.3073 | 1.4 |
| 12 | 1.77 | 22.3 | 0.401 | 0.3200 | 0.7 |
| 13 | 1.85 | 22.3 | 0.362 | 0.3017 | 0.7 |
| 14 | 1.91 | 22.3 | 0.330 | 0.3195 | 0.5 |
| 15 | 1.98 | 22.2 | 0.322 | 0.3277 | 0.5 |
| 16 | 2.06 | 22.2 | 0.353 | 0.3637 | 0.6 |
| 17 | 2.14 | 22.2 | 0.406 | 0.3846 | 0.6 |
| 18 | 2.22 | 22.2 | 0.384 | 0.3888 | 0.5 |
| 19 | 2.31 | 22.2 | 0.416 | 0.4357 | 0.6 |
| 20 | 2.39 | 22.2 | 0.416 | 0.3949 | 0.6 |
| 21 | 2.52 | 22.1 | 0.309 | 0.4026 | 0.3 |
| 22 | 2.60 | 22.1 | 0.337 | 0.4183 | 0.4 |
| 23 | 2.68 | 22.1 | 0.377 | 0.4058 | 0.5 |
| 24 | 2.77 | 22.1 | 0.458 | 0.4413 | 0.7 |
| 25 | 2.88 | 22.0 | 0.498 | 0.4492 | 0.8 |
| 26 | 3.00 | 22.0 | 0.518 | 0.4686 | 0.9 |
| 27 | 3.11 | 22.0 | 0.409 | 0.4281 | 0.6 |
| 28 | 3.17 | 22.0 | 0.412 | 0.4356 | 0.6 |
| 29 | 3.25 | 21.9 | 0.336 | 0.4472 | 0.4 |
| 30 | 3.34 | 21.9 | 0.387 | 0.4608 | 0.5 |
| 31 | 3.43 | 21.9 | 0.487 | 0.4972 | 0.8 |
| 32 | 3.51 | 21.9 | 0.346 | 0.5308 | 0.3 |
| 33 | 3.59 | 21.8 | 0.367 | 0.5652 | 0.4 |
| 34 | 3.68 | 21.8 | 0.482 | 0.5032 | 0.8 |
| 35 | 3.78 | 21.8 | 0.449 | 0.5459 | 0.6 |
| 36 | 3.91 | 21.7 | 0.482 | 0.5059 | 0.6 |
| 37 | 4.02 | 21.7 | 0.491 | 0.5308 | 0.7 |
| 38 | 4.11 | 21.6 | 0.451 | 0.5299 | 0.6 |
| 39 | 4.22 | 21.6 | 0.489 | 0.4971 | 0.6 |
| 40 | 4.33 | 21.6 | 0.481 | 0.4973 | 0.7 |
| 41 | 4.43 | 21.5 | 0.555 | 0.5250 | 0.8 |
| 42 | 4.57 | 21.5 | 0.684 | 0.5405 | 1.2 |
| 43 | 4.81 | 21.4 | 0.825 | 0.5366 | 2.6 |
| 44 | 4.97 | 21.3 | 0.734 | 0.5109 | 2.1 |
| 45 | 5.10 | 21.2 | 0.752 | 0.5061 | 2.2 |
| 46 | 5.22 | 21.2 | 0.810 | 0.4943 | 2.8 |
| 47 | 5.38 | 21.1 | 0.724 | 0.4403 | 2.2 |
| 48 | 5.50 | 21.0 | 0.698 | 0.4467 | 2.2 |
| 49 | 5.62 | 21.0 | 0.546 | 0.3972 | 1.3 |
| 50 | 5.75 | 20.9 | 0.515 | 0.4376 | 1.0 |
| 51 | 5.86 | 20.9 | 0.405 | 0.4294 | 0.6 |
| 52 | 5.98 | 20.8 | 0.476 | 0.4124 | 0.8 |
| 53 | 6.13 | 20.7 | 0.370 | 0.3301 | 0.6 |
| 54 | 6.25 | 20.7 | 0.302 | 0.3099 | 0.4 |
| 55 | 6.38 | 20.6 | 0.438 | 0.3328 | 0.8 |
| 56 | 6.50 | 20.5 | 0.344 | 0.3603 | 0.5 |
| 57 | 6.62 | 20.5 | 0.405 | 0.3514 | 0.6 |
| 58 | 6.72 | 20.4 | 0.341 | 0.3284 | 0.5 |
| 59 | 6.80 | 20.3 | 0.381 | 0.3558 | 0.5 |
| 60 | 6.89 | 20.3 | 0.329 | 0.3591 | 0.4 |
| 61 | 6.96 | 20.2 | 0.354 | 0.3794 | 0.4 |
| 62 | 7.07 | 20.2 | 0.362 | 0.3983 | 0.4 |
| 63 | 7.23 | 20.1 | 0.560 | 0.3735 | 1.1 |
| 64 | 7.33 | 20.0 | 0.543 | 0.3698 | 1.2 |
| 65 | 7.52 | 19.9 | 1.026 | 0.3385 | 4.6 |
| 66 | 7.76 | 19.8 | 0.796 | 0.4401 | 2.4 |
| 67 | 8.42 | 19.3 | 1.233 | 0.3707 | 7.5 |
| 68 | 8.63 | 19.2 | 1.215 | 0.3669 | 6.4 |
| 69 | 8.85 | 19.0 | 1.020 | 0.2830 | 5.3 |
| 70 | 9.07 | 18.9 | 1.085 | 0.2934 | 6.2 |
| 71 | 9.31 | 18.7 | 0.709 | 0.2557 | 2.3 |
| 72 | 9.53 | 18.6 | 0.596 | 0.2328 | 1.8 |
| 73 | 9.72 | 18.4 | 0.596 | 0.2216 | 1.9 |
| 74 | 9.84 | 18.3 | 0.476 | 0.2180 | 1.3 |
| 75 | 9.93 | 18.3 | 0.417 | 0.2102 | 0.9 |
| 76 | 10.02 | 18.2 | 0.407 | 0.2108 | 0.9 |
| 77 | 10.10 | 18.1 | 0.413 | 0.2091 | 0.9 |
| 78 | 10.22 | 18.0 | 0.479 | 0.2216 | 1.2 |
| 79 | 10.34 | 17.9 | 0.504 | 0.2434 | 1.1 |
| 80 | 10.47 | 17.8 | 0.382 | 0.2794 | 0.6 |
| 81 | 10.58 | 17.8 | 0.329 | 0.3075 | 0.4 |
| 82 | 10.78 | 17.6 | 0.442 | 0.2835 | 0.8 |
| 83 | 10.91 | 17.5 | 0.270 | 0.3154 | 0.3 |
| 84 | 11.05 | 17.4 | 0.451 | 0.3230 | 0.7 |
| 85 | 11.18 | 17.3 | 0.542 | 0.2682 | 1.1 |
| 86 | 11.39 | 17.1 | 0.491 | 0.3141 | 0.8 |
| 87 | 14.46 | 14.6 | 0.333 | 0.4515 | 0.2 |
| 88 | 14.74 | 14.4 | 0.230 | 0.3796 | 0.1 |
| 89 | 14.89 | 14.3 | 0.202 | 0.4093 | 0.1 |
| 90 | 15.15 | 14.1 | 0.235 | 0.3596 | 0.1 |
| 91 | 15.45 | 13.8 | 0.727 | 0.3794 | 1.2 |
| 92 | 15.78 | 13.5 | 0.479 | 0.3469 | 0.6 |
| 93 | 15.91 | 13.4 | 0.270 | 0.3570 | 0.2 |
| 94 | 16.28 | 13.1 | 0.276 | 0.3039 | 0.2 |
| 95 | 16.57 | 12.9 | 0.204 | 0.2118 | 0.2 |
| 96 | 16.69 | 12.8 | 0.266 | 0.1886 | 0.4 |
| 97 | 20.05 | 10.1 | 3.569 | 0.2662 | 30.4 |
| 98 | 20.56 | 9.7 | 5.853 | 0.2752 | 84.6 |
| 99 | 22.14 | 8.6 | 3.491 | 0.2533 | 27.4 |
| 100 | 23.11 | 8.0 | 3.131 | 0.2406 | 24.4 |
| 101 | 23.86 | 7.5 | 1.842 | 0.2030 | 10.7 |
| 102 | 24.54 | 7.1 | 1.267 | 0.1928 | 4.3 |
| 103 | 24.87 | 6.9 | 1.188 | 0.2108 | 4.1 |
| 104 | 25.16 | 6.7 | 0.971 | 0.2872 | 1.7 |
| 105 | 25.56 | 6.5 | 1.542 | 0.3225 | 3.4 |
| 106 | 26.02 | 6.2 | 2.226 | 0.3659 | 7.6 |
| 107 | 27.09 | 5.7 | 1.081 | 0.2016 | 2.2 |
| 108 | 27.60 | 5.4 | 0.597 | 0.1616 | 0.8 |
| 109 | 27.83 | 5.3 | 0.700 | 0.1351 | 1.8 |
| 110 | 28.05 | 5.2 | 0.307 | 0.1291 | 0.3 |
| 111 | 28.24 | 5.1 | 0.335 | 0.1101 | 0.3 |
| 112 | 28.43 | 5.0 | 0.429 | 0.1175 | 0.7 |
| 113 | 28.59 | 4.9 | 0.385 | 0.1033 | 0.5 |
| 114 | 28.73 | 4.9 | 0.412 | 0.1013 | 0.7 |
| 115 | 28.89 | 4.8 | 0.430 | 0.1098 | 0.5 |
| 116 | 29.02 | 4.7 | 0.329 | 0.1039 | 0.4 |
| 117 | 29.17 | 4.7 | 0.241 | 0.1318 | 0.1 |
| 118 | 29.40 | 4.6 | 0.566 | 0.1081 | 1.2 |
| 119 | 29.78 | 4.4 | 0.981 | 0.1157 | 2.9 |
| 120 | 30.40 | 4.2 | 1.103 | 0.1033 | 3.4 |

The heat capacity comes to 2.07 MJ/(m³ K), and the last column to 0.374 W/(m K). The mean mode moves at 0.60 km/s and has a width of 0.36 THz, against a mean spacing between branches of 30.73/120 = 0.26 THz. Weighted by the particle conductivity, the median speed is 3.15 km/s, the median lifetime 0.60 ps and the median mean free path 2.7 nm.

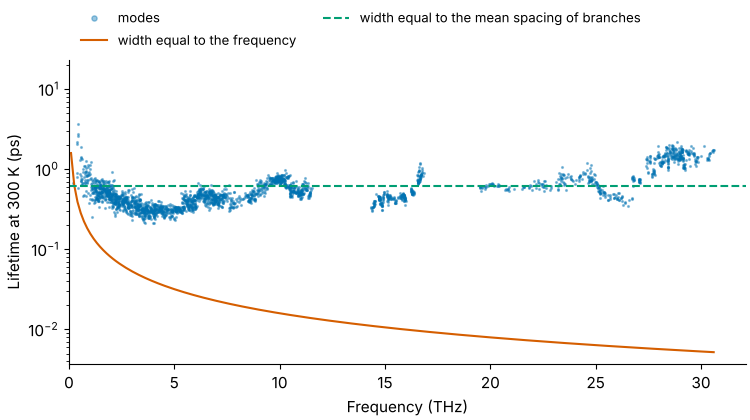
The lifetimes at 300 K of 2,500 modes of S159, picked at random from the mesh's distinct wave vectors. Modes below the dashed line overlap their neighbours, as do some above it where branches crowd. Below the solid line a mode would hardly oscillate, and 1 of those drawn lies there.

#### The conductivity

Conductivities are in W/(m K). x, y and z are the Cartesian axes in which the conventional cell's unit vectors are a = (1.000, 0.000, 0.000), b = (0.000, 1.000, 0.000), c = (−0.653, 0.000, 0.757).

| T (K) | xx | yy | zz | yz | xz | xy | Mean as particles | Mean between branches | Mean in total | Width ÷ frequency, capped at 100%, mean by heat capacity |
| --- | --- | --- | --- | --- | --- | --- | --- | --- | --- | --- |
| 50 | 0.574 | 0.604 | 0.767 | 0.000 | 0.243 | 0.000 | 0.518 | 0.131 | 0.649 | 2.7% |
| 100 | 0.626 | 0.591 | 0.678 | 0.000 | 0.262 | 0.000 | 0.339 | 0.292 | 0.631 | 4.5% |
| 150 | 0.737 | 0.618 | 0.742 | 0.000 | 0.317 | 0.000 | 0.313 | 0.385 | 0.699 | 6.1% |
| 200 | 0.857 | 0.654 | 0.835 | 0.000 | 0.378 | 0.000 | 0.336 | 0.446 | 0.782 | 7.5% |
| 300 | 1.012 | 0.730 | 0.972 | 0.000 | 0.440 | 0.000 | 0.374 | 0.530 | 0.904 | 10.1% |
| 400 | 1.061 | 0.781 | 1.024 | 0.000 | 0.435 | 0.000 | 0.367 | 0.588 | 0.955 | 12.5% |
| 500 | 1.064 | 0.809 | 1.036 | 0.000 | 0.406 | 0.000 | 0.340 | 0.629 | 0.970 | 15.0% |
| 600 | 1.053 | 0.824 | 1.033 | 0.000 | 0.372 | 0.000 | 0.309 | 0.661 | 0.970 | 17.5% |
| 750 | 1.031 | 0.837 | 1.022 | 0.000 | 0.324 | 0.000 | 0.267 | 0.697 | 0.963 | 21.4% |
| 900 | 1.012 | 0.845 | 1.011 | 0.000 | 0.282 | 0.000 | 0.232 | 0.724 | 0.956 | 25.1% |

At 300 K the principal values are 0.551, 0.730 and 1.43, and the terms between branches give 59% of the mean. From 300 to 600 K the mean goes as T to the power 0.10, where particles with a classical heat capacity would give −1. The value at 50 K hangs on few modes, and is the least sure.

With the heat capacity C, the mean conductivity gives the diffusivity κ/C, which sets how fast a change of temperature spreads, and the effusivity √(κC), which sets how much heat a surface takes up.

| T (K) | κ (W/(m K)) | C (MJ/(m³ K)) | Diffusivity (mm²/s) | Effusivity (W √s/(m² K)) |
| --- | --- | --- | --- | --- |
| 100 | 0.631 | 1.18 | 0.535 | 860 |
| 300 | 0.904 | 2.07 | 0.438 | 1370 |
| 600 | 0.970 | 2.46 | 0.394 | 1550 |

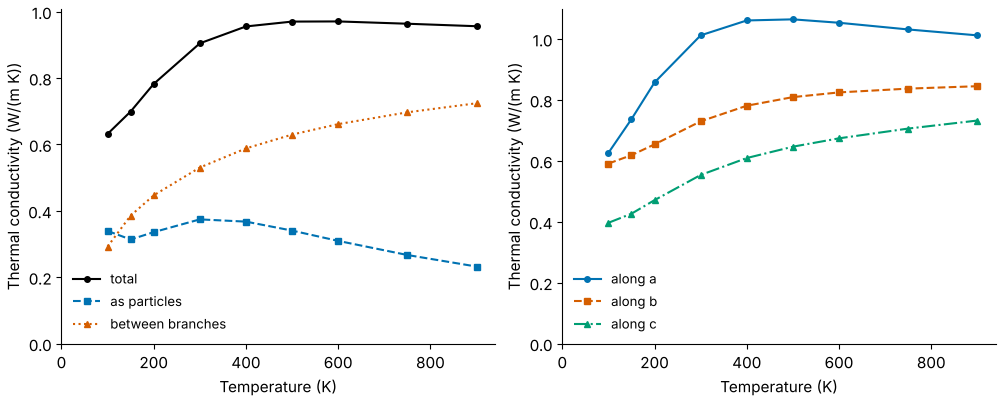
The lattice's thermal conductivity of S159, from the first run (on a mesh, with Lorentzian lines), as the mean over directions with its two parts (left), and in total along the conventional cell's axes (right).

#### Which phonons carry it

| Frequency (THz) | Particle conductivity at 300 K (mW/(m K)) |
| --- | --- |
| 0.00 to 1.54 | 59.8 |
| 1.54 to 3.07 | 12.0 |
| 3.07 to 4.61 | 9.7 |
| 4.61 to 6.15 | 18.4 |
| 6.15 to 7.68 | 10.6 |
| 7.68 to 9.22 | 28.1 |
| 9.22 to 10.76 | 14.5 |
| 10.76 to 12.29 | 3.4 |
| 12.29 to 13.83 | 0.0 |
| 13.83 to 15.37 | 0.7 |
| 15.37 to 16.90 | 2.5 |
| 16.90 to 18.44 | 0.0 |
| 18.44 to 19.98 | 12.7 |
| 19.98 to 21.51 | 95.2 |
| 21.51 to 23.05 | 53.0 |
| 23.05 to 24.59 | 19.8 |
| 24.59 to 26.12 | 13.6 |
| 26.12 to 27.66 | 6.8 |
| 27.66 to 29.20 | 5.6 |
| 29.20 to 30.73 | 7.6 |

| Mean free path up to (nm) | Share of the particle conductivity |
| --- | --- |
| 0.12 | 0.8% |
| 0.24 | 5.8% |
| 0.48 | 15.6% |
| 0.96 | 27.8% |
| 1.9 | 42.9% |
| 3.9 | 73.0% |
| 7.7 | 91.3% |

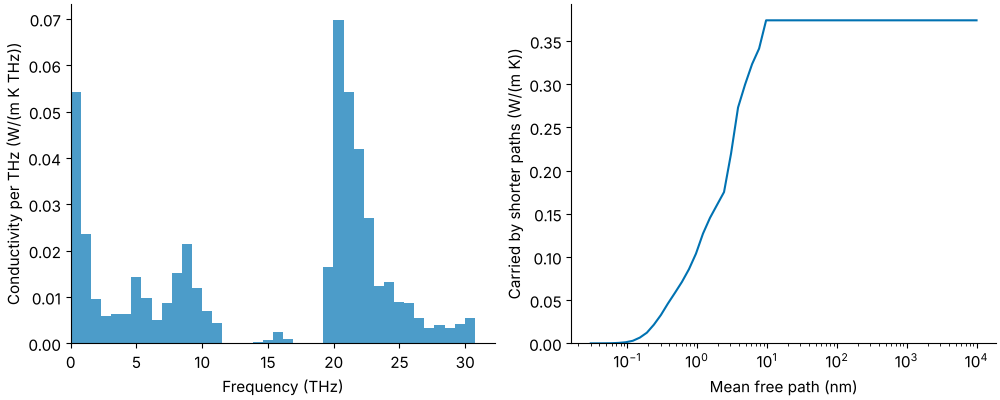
Which phonons of S159 carry the particle part of the conductivity at 300 K, by frequency (left) and accumulated over mean free path (right). Half of it comes from under 20.2 THz, and half from paths shorter than 2.7 nm.

Walls a distance L apart add a rate of about v/L to each mode. This is the mean conductivity with them, taking the terms between branches as unchanged, beside that of an isotopically pure crystal.

| T (K) | Large crystal | L = 10 nm | L = 30 nm | L = 100 nm | L = 1,000 nm | No isotopes |
| --- | --- | --- | --- | --- | --- | --- |
| 100 | 0.631 | 0.523 | 0.573 | 0.608 | 0.629 | 0.632 |
| 300 | 0.904 | 0.828 | 0.872 | 0.894 | 0.903 | 0.908 |
| 600 | 0.970 | 0.931 | 0.955 | 0.966 | 0.970 | 0.973 |

#### Convergence

At 300 K, as means over directions in W/(m K):

| Run | Wave vectors | Range of the constants (Å) | As particles | Between branches | Total |
| --- | --- | --- | --- | --- | --- |
| Main | 120 | 5.46 | 0.374 | 0.530 | 0.904 |
| Coarser mesh | 48 | 5.46 | 0.259 | 0.587 | 0.845 |
| Coarser mesh and shorter range | 48 | 4.47 | 0.241 | 0.598 | 0.840 |

The runs' differences give an error bar on the mean at 300 K. Where the finer mesh gives more, what a mesh misses is taken to go as its spacing.

| Source | Arithmetic | Change (W/(m K)) |
| --- | --- | --- |
| Mesh, carried on to an endless one | (0.904 − 0.845)/(∛(120/48) − 1) | 0.165 |
| Range of the constants | 0.840 − 0.845 | −0.005 |

The root of the sum of their squares is 0.165 W/(m K).

A finite mesh misses the longest sound waves, and relaxation times treat collisions that keep the crystal momentum as if they resisted the flow. Both tend to make the value too low, and leaving out four-phonon scattering and defects makes it too high.

### The polymorph's values

At 300 K the mean is 0.90 ± 0.17 W/(m K). That bar is the mean's alone, and covers the mesh and the range of the third-order constants, but those constants weren't tested against DFT for S159. It doesn't cover the harmonic supercell's size, four-phonon scattering, the shift of frequencies with temperature or defects, which may matter more.

At 300 K S159 conducts 1.01, 0.730 and 0.553 W/(m K) along its conventional axes a, b and c. Half of its particle part comes from mean free paths under 2.7 nm, and grains of 30 nm would bring the mean down to 0.872 W/(m K).

In S159 the modes' widths at 300 K average 10% of their frequencies, counting none as over 100%, and modes wider than their frequency hold 0.1% of the heat capacity. The theory takes the widths to be small, so the value is far rougher than its bar. With the force constants interpolated between the supercell's own wave vectors, S159 has imaginary modes down to 0.55i THz, which are left out of any sum that meets them. At q = (−2/15, 4/15, 2/15) in the conventional cell's reciprocal axes, interpolation gives 0.55i THz, and a supercell that holds that wave vector gives 0.30 THz. So that mode is an artefact of the interpolation. False softness tends to overstate the atoms' thermal motion, and makes other values that hang on the lowest modes less sure. In S159 55% of the rms force at 600 K isn't harmonic, so its values at that temperature and above are rough. For Rb in S159 61% of the rms force isn't harmonic at 300 K, so that element's motion is rough from there. No separate long-range electric term is added to the phonons, so the splitting of longitudinal from transverse optical modes is missing at Γ and rough near it. The values are for a perfect crystal, and assume that the phase survives at each temperature.

The terms between branches here have Lorentzian lines, which overstate the pairs of modes that lie far apart in frequency. A rough test took the modes as damped oscillators instead, with 16 wave vectors, a small supercell and the widths found before. At 300 K it lowers the mean conductivity of S159 by 8%, or 13% in the worst direction. So the values with Lorentzians are probably too high by about that much, which their bars don't cover.

Further known sources of error: the Lorentzian lines, which overstate the terms between branches; the mesh of k-points or wave vectors.

## Powder patterns and thermal motion of polymorph S159

DFT here is VASP in r²SCAN+rVV10.

The phonons here are calculated in the learned interatomic potential that was used for the structure search.

A powder pattern is how a laboratory would recognise the phase. The lines' places follow from the cell by Bragg's law, λ = 2d sin θ, and their strengths from the structure factor F = Σ f·exp(−2π² g·U·g)·exp(2πi g·r), summed over the atoms. Here g is the reciprocal vector of length 1/d, r an atom's place, U its tensor of mean square displacements, and f its scattering strength. For X-rays f starts at the atomic number and falls with sin θ/λ, and for neutrons it's a fixed length, which doesn't grow with the atomic number. Both come from standard tables for neutral, natural atoms. The wavelength is set to λ = 1.5406 Å (copper Kα₁) throughout.

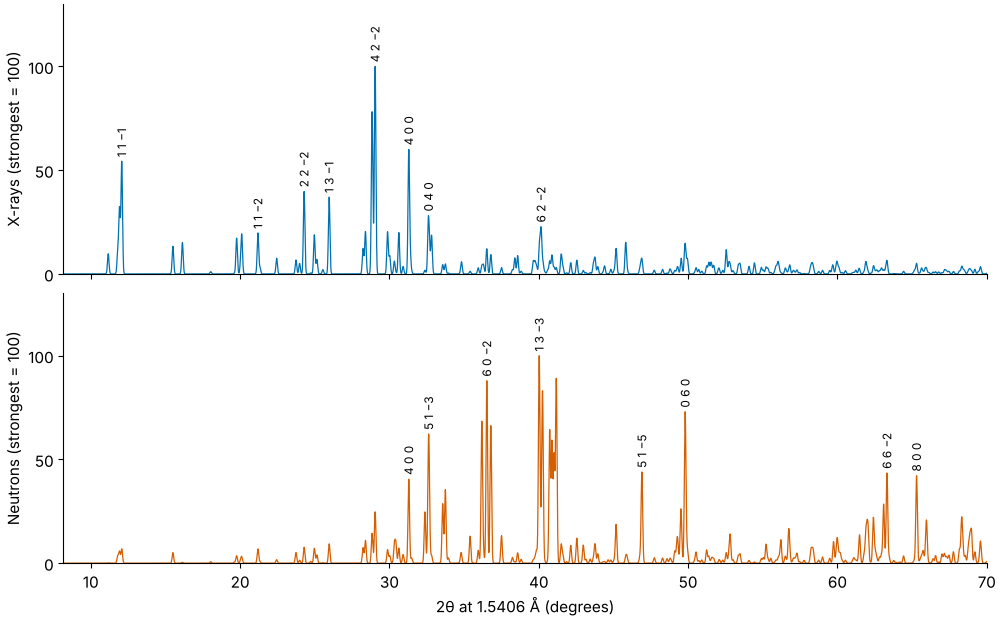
The calculated powder pattern of S159, for X-rays (top) and neutrons (bottom). Lines are given a full width of 0.12°, and some strong peaks are labelled, in the conventional cell of S159, by the reflection that adds the most at their top.

### Polymorph S159

DFT's static cell, in Cm, has a = 14.969, b = 10.940 and c = 9.761 Å, with α = 90.0°, β = 130.7° and γ = 90.0°. The thermal strain comes from the learned potential's phonons in twelve strained cells. To first order it is the elastic compliance times Σ E·γ/V, where E is a mode's energy with its zero-point part, γ its Grüneisen tensor and V the volume. At 300 K that gives 0.19%, 0.34% and 0.72% along a, b and c. The cell then has a = 14.997, b = 10.977 and c = 9.832 Å, with α = 90.0°, β = 130.4° and γ = 90.0°, which is 1.8% larger in volume. The fractional coordinates are left as DFT's.

#### Thermal motion

An atom of mass m has U = Σ E·e·e*/(m·ω²), averaged over the mesh's wave vectors and summed over the branches, where E is a mode's energy with its zero-point part and e the atom's part of its eigenvector. These come from the learned potential's harmonic phonons, on a mesh of 8×8×8. A finite mesh misses a little of the longest waves' motion. At 300 K the distinct sites have the following, in Å², with B = 8π²U for the mean.

| Element and Wyckoff letter | x | y | z | Least U | Middle | Greatest | Mean U | B |
| --- | --- | --- | --- | --- | --- | --- | --- | --- |
| O b | 0.7496 | 0.6667 | 0.2602 | 0.0132 | 0.0231 | 0.0270 | 0.0211 | 1.67 |
| O b | 0.9962 | 0.1516 | 0.9743 | 0.0134 | 0.0179 | 0.0340 | 0.0218 | 1.72 |
| O b | 0.4968 | 0.8453 | 0.4971 | 0.0155 | 0.0217 | 0.0364 | 0.0245 | 1.94 |
| O b | 0.8918 | 0.8586 | 0.5282 | 0.0156 | 0.0220 | 0.0388 | 0.0255 | 2.01 |
| O b | 0.6480 | 0.6589 | 0.9003 | 0.0172 | 0.0272 | 0.0828 | 0.0424 | 3.35 |
| O b | 0.6200 | 0.1335 | 0.0191 | 0.0145 | 0.0233 | 0.0540 | 0.0306 | 2.42 |
| O b | 0.8795 | 0.3655 | 0.6309 | 0.0146 | 0.0358 | 0.0634 | 0.0380 | 3.00 |
| O b | 0.2448 | 0.6569 | 0.7455 | 0.0140 | 0.0256 | 0.0603 | 0.0333 | 2.63 |
| O b | 0.8854 | 0.3605 | 0.9789 | 0.0170 | 0.0216 | 0.0428 | 0.0271 | 2.14 |
| O b | 0.6273 | 0.1839 | 0.3705 | 0.0253 | 0.0357 | 0.0478 | 0.0363 | 2.86 |
| O b | 0.6173 | 0.6339 | 0.5499 | 0.0165 | 0.0351 | 0.0548 | 0.0355 | 2.80 |
| O b | 0.8875 | 0.8494 | 0.1240 | 0.0156 | 0.0493 | 0.0569 | 0.0406 | 3.21 |
| K a | 0.1224 | 0.5000 | 0.7941 | 0.0149 | 0.0339 | 0.0423 | 0.0304 | 2.40 |
| K a | 0.8204 | 0.0000 | 0.2529 | 0.0156 | 0.0238 | 0.0247 | 0.0214 | 1.69 |
| K a | 0.3459 | 0.0000 | 0.1569 | 0.0167 | 0.0229 | 0.0274 | 0.0224 | 1.76 |
| V b | 0.8782 | 0.2114 | 0.9624 | 0.0114 | 0.0163 | 0.0214 | 0.0164 | 1.29 |
| V b | 0.6282 | 0.7169 | 0.0343 | 0.0111 | 0.0165 | 0.0189 | 0.0155 | 1.22 |
| V b | 0.6211 | 0.7808 | 0.5357 | 0.0154 | 0.0186 | 0.0318 | 0.0219 | 1.73 |
| V b | 0.3775 | 0.7900 | 0.4851 | 0.0110 | 0.0146 | 0.0219 | 0.0159 | 1.25 |
| Rb a | 0.6219 | 0.5000 | 0.3164 | 0.0163 | 0.0286 | 0.0312 | 0.0254 | 2.00 |
| Ag a | 0.9415 | 0.5000 | 0.8719 | 0.0168 | 0.0193 | 0.0429 | 0.0264 | 2.08 |
| Ag a | 0.5853 | 0.5000 | 0.7006 | 0.0205 | 0.0388 | 0.0468 | 0.0354 | 2.79 |
| Ag a | 0.8863 | 0.0000 | 0.7034 | 0.0209 | 0.0241 | 0.0521 | 0.0324 | 2.55 |
| Au a | 0.6311 | 0.0000 | 0.3667 | 0.0158 | 0.0308 | 0.0333 | 0.0266 | 2.10 |

| T (K) | Mean U of O | Mean U of K | Mean U of V | Mean U of Rb | Mean U of Ag | Mean U of Au |
| --- | --- | --- | --- | --- | --- | --- |
| 0 | 0.0053 | 0.0040 | 0.0021 | 0.0029 | 0.0029 | 0.0018 |
| 100 | 0.0120 | 0.0091 | 0.0063 | 0.0089 | 0.0108 | 0.0091 |
| 200 | 0.0215 | 0.0167 | 0.0118 | 0.0170 | 0.0210 | 0.0178 |
| 300 | 0.0314 | 0.0247 | 0.0174 | 0.0254 | 0.0314 | 0.0266 |
| 400 | 0.0414 | 0.0327 | 0.0231 | 0.0337 | 0.0417 | 0.0355 |
| 600 | 0.0616 | 0.0489 | 0.0345 | 0.0505 | 0.0625 | 0.0532 |
| 900 | 0.0921 | 0.0732 | 0.0516 | 0.0756 | 0.0937 | 0.0797 |

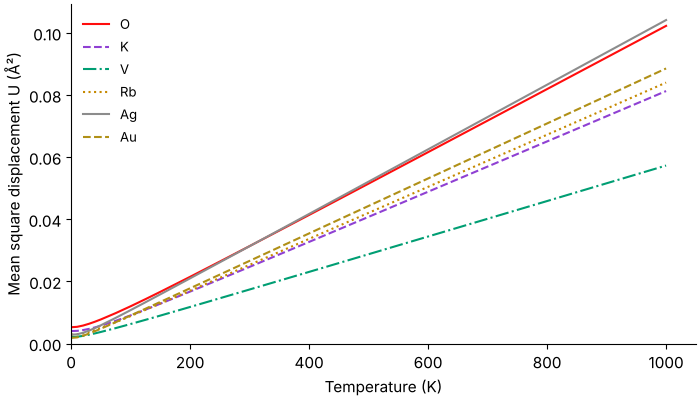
The harmonic mean square displacement along one direction in S159, averaged over directions and over each element's atoms. What remains at 0 K is zero-point motion.

#### The strongest X-ray line, worked through

For 4 2 −2, d = 3.0722 Å, so 2θ = 29.04° and sin θ/λ = 0.1627 per Å. Each element's sum is over its atoms in the calculated cell of 40, and holds their phases and thermal factors.

| Element | f (electrons) | Sum, real part | Imaginary part |
| --- | --- | --- | --- |
| O | 6.26 | 1.150 | 0.892 |
| K | 14.86 | 1.786 | −1.075 |
| V | 18.22 | 6.255 | −0.224 |
| Rb | 31.09 | 0.583 | −0.753 |
| Ag | 40.40 | 2.397 | 0.500 |
| Au | 70.35 | 0.245 | −0.926 |

Adding f times each sum gives |F| = 291.9 electrons. The line's strength is |F|² times the number of equivalent reflections, 4, times the Lorentz and polarisation factor (1 + cos²2θ)/(sin²θ·cos θ) = 29.0. Neutrons have the same form without the factor 1 + cos²2θ.

#### Lines

From 2θ = 3.1° to 70°, 241 distinct reflections reach 1% of the strongest for X-rays or for neutrons. These are the 150 strongest. Reflections that overlap are listed apart.

| h k l | d (Å) | 2θ (°) | Equivalents | X-ray F (electrons) | X-ray strength (strongest = 100) | Neutron F (fm) | Neutron strength (strongest = 100) |
| --- | --- | --- | --- | --- | --- | --- | --- |
| 1 1 0 | 7.9153 | 11.17 | 4 | 34.0 | 9.7 | 1.0 | 0.2 |
| 0 0 1 | 7.4894 | 11.81 | 2 | 54.5 | 11.2 | 7.1 | 3.9 |
| 2 0 −1 | 7.4149 | 11.93 | 2 | 91.7 | 31.0 | 9.0 | 6.3 |
| 1 1 −1 | 7.3235 | 12.08 | 4 | 86.5 | 53.9 | 7.2 | 7.8 |
| 2 0 0 | 5.7121 | 15.50 | 2 | 78.4 | 13.3 | 11.2 | 5.7 |
| 0 2 0 | 5.4886 | 16.14 | 2 | 87.1 | 15.1 | 3.3 | 0.4 |
| 3 1 −1 | 4.4877 | 19.77 | 4 | 81.0 | 17.2 | 8.4 | 4.1 |
| 0 2 1 | 4.4270 | 20.04 | 4 | 43.7 | 4.9 | 5.2 | 1.5 |
| 2 2 −1 | 4.4115 | 20.11 | 4 | 82.6 | 17.3 | 7.4 | 3.0 |
| 1 1 −2 | 4.1891 | 21.19 | 4 | 92.9 | 19.7 | 12.5 | 7.8 |
| 2 2 0 | 3.9577 | 22.45 | 4 | 61.3 | 7.6 | 6.5 | 1.9 |
| 0 0 2 | 3.7447 | 23.74 | 2 | 86.6 | 6.7 | 17.1 | 5.8 |
| 4 0 −2 | 3.7074 | 23.98 | 2 | 76.0 | 5.1 | 9.1 | 1.6 |
| 2 2 −2 | 3.6618 | 24.29 | 4 | 152.4 | 39.8 | 15.1 | 8.7 |
| 2 0 1 | 3.5631 | 24.97 | 2 | 152.7 | 18.8 | 21.2 | 8.1 |
| 4 0 −1 | 3.5389 | 25.14 | 2 | 93.6 | 7.0 | 15.8 | 4.5 |
| 1 3 −1 | 3.4292 | 25.96 | 4 | 157.7 | 37.0 | 17.7 | 10.6 |
| 2 0 −3 | 3.1586 | 28.23 | 2 | 139.7 | 12.2 | 24.2 | 8.4 |
| 4 0 −3 | 3.1417 | 28.39 | 2 | 124.1 | 9.5 | 19.0 | 5.1 |
| 3 1 −3 | 3.1402 | 28.40 | 4 | 95.0 | 11.1 | 16.1 | 7.4 |
| 0 2 2 | 3.0933 | 28.84 | 4 | 256.1 | 78.1 | 24.3 | 16.3 |
| 4 2 −2 | 3.0722 | 29.04 | 4 | 291.9 | 100.0 | 32.1 | 28.0 |
| 2 2 1 | 2.9886 | 29.87 | 4 | 135.3 | 20.2 | 16.9 | 7.3 |
| 4 2 −1 | 2.9743 | 30.02 | 4 | 88.2 | 8.5 | 12.6 | 4.0 |
| 1 3 1 | 2.9447 | 30.33 | 4 | 75.6 | 6.1 | 19.8 | 9.9 |
| 3 3 −1 | 2.9355 | 30.43 | 4 | 22.2 | 0.5 | 20.6 | 10.6 |
| 1 1 2 | 2.9165 | 30.63 | 4 | 138.0 | 19.9 | 18.3 | 8.2 |
| 5 1 −2 | 2.8901 | 30.92 | 4 | 59.1 | 3.6 | 14.0 | 4.7 |
| 4 0 0 | 2.8560 | 31.29 | 2 | 343.3 | 58.9 | 62.2 | 45.8 |
| 1 3 −2 | 2.8470 | 31.40 | 4 | 87.2 | 7.5 | 4.3 | 0.4 |
| 1 1 −3 | 2.7631 | 32.37 | 4 | 43.6 | 1.8 | 35.5 | 27.9 |
| 0 4 0 | 2.7443 | 32.60 | 2 | 224.7 | 23.1 | 59.1 | 38.2 |
| 5 1 −3 | 2.7406 | 32.65 | 4 | 56.5 | 2.9 | 41.3 | 37.1 |
| 2 2 −3 | 2.7376 | 32.68 | 4 | 95.9 | 8.4 | 14.0 | 4.3 |
| 4 2 −3 | 2.7266 | 32.82 | 4 | 143.0 | 18.4 | 13.9 | 4.2 |
| 3 1 1 | 2.6677 | 33.57 | 4 | 72.2 | 4.5 | 39.5 | 32.4 |
| 5 1 −1 | 2.6541 | 33.74 | 4 | 75.4 | 4.8 | 44.2 | 40.0 |
| 0 4 1 | 2.5767 | 34.79 | 4 | 42.6 | 1.4 | 15.1 | 4.4 |
| 2 4 −1 | 2.5737 | 34.83 | 4 | 78.0 | 4.8 | 9.7 | 1.8 |
| 4 2 0 | 2.5335 | 35.40 | 4 | 40.4 | 1.2 | 28.0 | 14.7 |
| 0 0 3 | 2.4965 | 35.94 | 2 | 89.8 | 3.0 | 27.7 | 7.0 |
| 2 0 2 | 2.4804 | 36.19 | 2 | 100.5 | 3.7 | 92.2 | 76.7 |
| 2 4 0 | 2.4736 | 36.29 | 4 | 72.5 | 3.8 | 17.4 | 5.4 |
| 6 0 −2 | 2.4587 | 36.52 | 2 | 166.1 | 9.9 | 86.1 | 65.8 |
| 4 0 −4 | 2.4578 | 36.53 | 2 | 80.9 | 2.3 | 62.3 | 34.4 |
| 3 3 −3 | 2.4412 | 36.79 | 4 | 115.3 | 9.3 | 65.5 | 75.1 |
| 2 4 −2 | 2.3962 | 37.50 | 4 | 67.4 | 3.1 | 29.8 | 15.0 |
| 5 1 −4 | 2.3426 | 38.39 | 4 | 109.7 | 7.7 | 6.8 | 0.8 |
| 1 3 2 | 2.3316 | 38.58 | 4 | 118.3 | 8.9 | 18.7 | 5.6 |
| 0 2 3 | 2.2724 | 39.63 | 4 | 100.3 | 6.0 | 10.8 | 1.8 |
| 2 0 −4 | 2.2660 | 39.75 | 2 | 137.2 | 5.6 | 19.3 | 2.8 |
| 2 2 2 | 2.2603 | 39.85 | 4 | 78.7 | 3.6 | 21.0 | 6.7 |
| 1 3 −3 | 2.2509 | 40.02 | 4 | 59.6 | 2.1 | 81.5 | 99.9 |
| 6 0 −4 | 2.2495 | 40.05 | 2 | 206.4 | 12.4 | 44.2 | 14.6 |
| 6 2 −2 | 2.2438 | 40.16 | 4 | 175.1 | 17.8 | 5.7 | 0.5 |
| 4 2 −4 | 2.2432 | 40.17 | 4 | 73.2 | 3.1 | 29.9 | 13.3 |
| 5 3 −3 | 2.2387 | 40.25 | 4 | 40.3 | 0.9 | 77.7 | 89.7 |
| 5 1 0 | 2.2369 | 40.29 | 4 | 87.4 | 4.4 | 7.2 | 0.8 |
| 0 4 2 | 2.2135 | 40.73 | 4 | 104.9 | 6.2 | 70.3 | 71.9 |
| 4 4 −2 | 2.2057 | 40.88 | 4 | 127.4 | 9.0 | 67.0 | 65.0 |
| 3 3 1 | 2.1984 | 41.02 | 4 | 76.5 | 3.2 | 63.3 | 57.7 |
| 5 3 −1 | 2.1908 | 41.17 | 4 | 74.8 | 3.1 | 83.6 | 100.0 |
| 2 4 1 | 2.1742 | 41.50 | 4 | 131.5 | 9.3 | 26.8 | 10.1 |
| 4 4 −1 | 2.1686 | 41.61 | 4 | 77.9 | 3.3 | 17.8 | 4.4 |
| 1 5 −1 | 2.1426 | 42.14 | 4 | 102.3 | 5.4 | 26.5 | 9.7 |
| 1 1 3 | 2.1231 | 42.55 | 4 | 114.3 | 6.6 | 31.8 | 13.6 |
| 7 1 −3 | 2.1027 | 42.98 | 4 | 58.0 | 1.7 | 27.3 | 9.9 |
| 2 4 −3 | 2.0716 | 43.66 | 4 | 99.8 | 4.8 | 14.0 | 2.5 |
| 4 4 −3 | 2.0668 | 43.76 | 4 | 115.5 | 6.4 | 28.1 | 10.1 |
| 6 2 −1 | 2.0585 | 43.95 | 4 | 86.3 | 3.5 | 20.0 | 5.1 |
| 1 1 −4 | 2.0386 | 44.40 | 4 | 91.4 | 3.9 | 8.4 | 0.9 |
| 5 3 −4 | 2.0056 | 45.17 | 4 | 119.3 | 6.3 | 37.6 | 17.2 |
| 3 5 −1 | 2.0047 | 45.19 | 4 | 110.0 | 5.4 | 17.7 | 3.8 |
| 4 4 0 | 1.9788 | 45.82 | 4 | 183.7 | 14.5 | 16.0 | 3.0 |
| 5 3 0 | 1.9380 | 46.84 | 4 | 93.6 | 3.6 | 15.6 | 2.8 |
| 5 1 −5 | 1.9355 | 46.91 | 4 | 104.3 | 4.4 | 64.7 | 47.7 |
| 8 0 −4 | 1.8537 | 49.11 | 2 | 95.3 | 1.7 | 35.1 | 6.5 |
| 7 3 −3 | 1.8488 | 49.25 | 4 | 64.7 | 1.5 | 29.0 | 8.8 |
| 0 4 3 | 1.8467 | 49.31 | 4 | 77.6 | 2.2 | 24.5 | 6.3 |
| 2 4 2 | 1.8401 | 49.49 | 4 | 20.2 | 0.1 | 34.5 | 12.4 |
| 3 1 −5 | 1.8387 | 49.54 | 4 | 133.5 | 6.4 | 40.6 | 17.1 |
| 4 4 −4 | 1.8309 | 49.76 | 4 | 65.3 | 1.5 | 24.3 | 6.1 |
| 0 6 0 | 1.8295 | 49.80 | 2 | 227.9 | 9.3 | 118.4 | 72.1 |
| 7 1 −5 | 1.8276 | 49.86 | 4 | 94.9 | 3.2 | 29.6 | 9.0 |
| 3 5 −3 | 1.8240 | 49.96 | 4 | 98.4 | 3.4 | 21.8 | 4.8 |
| 1 3 −4 | 1.8047 | 50.53 | 4 | 93.1 | 3.0 | 24.4 | 6.0 |
| 4 0 2 | 1.7816 | 51.24 | 2 | 109.5 | 2.0 | 35.5 | 6.2 |
| 1 5 2 | 1.7769 | 51.38 | 4 | 108.7 | 3.9 | 18.5 | 3.3 |
| 0 2 4 | 1.7721 | 51.53 | 4 | 121.8 | 4.9 | 9.5 | 0.9 |
| 8 2 −3 | 1.7662 | 51.71 | 4 | 110.2 | 4.0 | 15.6 | 2.4 |
| 1 5 −3 | 1.7404 | 52.54 | 4 | 122.9 | 4.8 | 11.2 | 1.2 |
| 8 0 −5 | 1.7400 | 52.55 | 2 | 135.7 | 2.9 | 30.7 | 4.4 |
| 6 4 −4 | 1.7397 | 52.56 | 4 | 114.2 | 4.1 | 2.3 | 0.0 |
| 5 5 −3 | 1.7347 | 52.73 | 4 | 125.8 | 5.0 | 22.0 | 4.5 |
| 5 3 −5 | 1.7320 | 52.81 | 4 | 101.5 | 3.2 | 38.6 | 13.9 |
| 3 5 1 | 1.7158 | 53.35 | 4 | 98.7 | 3.0 | 20.4 | 3.8 |
| 5 5 −1 | 1.7121 | 53.48 | 4 | 121.9 | 4.5 | 23.0 | 4.8 |
| 4 2 2 | 1.6945 | 54.08 | 4 | 111.7 | 3.7 | 12.9 | 1.5 |
| 8 2 −2 | 1.6841 | 54.44 | 4 | 135.6 | 5.4 | 8.5 | 0.6 |
| 7 3 −1 | 1.6622 | 55.22 | 4 | 36.9 | 0.4 | 24.8 | 5.3 |
| 0 6 2 | 1.6438 | 55.89 | 4 | 113.1 | 3.5 | 13.6 | 1.6 |
| 4 6 −2 | 1.6406 | 56.01 | 4 | 133.6 | 4.9 | 13.4 | 1.5 |
| 3 1 3 | 1.6352 | 56.21 | 4 | 46.8 | 0.6 | 38.7 | 12.7 |
| 2 6 1 | 1.6275 | 56.50 | 4 | 98.8 | 2.6 | 20.6 | 3.6 |
| 9 1 −3 | 1.6212 | 56.74 | 4 | 67.8 | 1.2 | 44.9 | 16.8 |
| 5 5 −4 | 1.6192 | 56.81 | 4 | 120.6 | 3.8 | 22.4 | 4.2 |
| 5 1 −6 | 1.6068 | 57.29 | 4 | 75.5 | 1.5 | 24.3 | 4.8 |
| 4 0 −6 | 1.5793 | 58.39 | 2 | 131.7 | 2.2 | 36.5 | 5.3 |
| 0 4 4 | 1.5467 | 59.74 | 4 | 24.5 | 0.1 | 35.0 | 9.4 |
| 1 5 3 | 1.5412 | 59.98 | 4 | 103.0 | 2.5 | 30.3 | 7.0 |
| 4 6 0 | 1.5405 | 60.00 | 4 | 93.4 | 2.0 | 27.5 | 5.8 |
| 5 1 2 | 1.5383 | 60.10 | 4 | 108.0 | 2.7 | 23.2 | 4.1 |
| 8 4 −4 | 1.5361 | 60.19 | 4 | 33.6 | 0.3 | 24.9 | 4.7 |
| 1 5 −4 | 1.5079 | 61.44 | 4 | 94.5 | 2.0 | 22.9 | 3.9 |
| 3 3 3 | 1.5069 | 61.49 | 4 | 67.2 | 1.0 | 41.4 | 12.6 |
| 7 5 −4 | 1.5005 | 61.77 | 4 | 65.3 | 0.9 | 23.5 | 4.1 |
| 10 0 −4 | 1.4979 | 61.90 | 2 | 210.0 | 4.8 | 53.3 | 10.4 |
| 0 0 5 | 1.4979 | 61.90 | 2 | 87.0 | 0.8 | 34.5 | 4.3 |
| 9 3 −3 | 1.4959 | 61.99 | 4 | 77.7 | 1.3 | 45.1 | 14.8 |
| 4 4 2 | 1.4943 | 62.06 | 4 | 27.8 | 0.2 | 43.1 | 13.5 |
| 8 4 −2 | 1.4871 | 62.39 | 4 | 48.9 | 0.5 | 43.9 | 13.9 |
| 1 3 −5 | 1.4869 | 62.41 | 4 | 113.9 | 2.8 | 35.5 | 9.1 |
| 5 3 −6 | 1.4846 | 62.51 | 4 | 55.6 | 0.7 | 23.7 | 4.0 |
| 10 0 −5 | 1.4830 | 62.59 | 2 | 86.3 | 0.8 | 31.0 | 3.5 |
| 9 3 −5 | 1.4752 | 62.96 | 4 | 97.9 | 2.0 | 22.1 | 3.5 |
| 2 6 2 | 1.4723 | 63.09 | 4 | 94.0 | 1.8 | 67.2 | 32.0 |
| 6 6 −2 | 1.4678 | 63.31 | 4 | 152.3 | 4.8 | 69.2 | 33.8 |
| 4 6 −4 | 1.4676 | 63.32 | 4 | 58.0 | 0.7 | 44.1 | 13.7 |
| 10 2 −4 | 1.4450 | 64.43 | 4 | 68.6 | 0.9 | 22.6 | 3.5 |
| 8 0 0 | 1.4280 | 65.29 | 2 | 187.7 | 3.4 | 96.6 | 31.5 |
| 2 0 −6 | 1.4275 | 65.31 | 2 | 133.3 | 1.7 | 72.1 | 17.6 |
| 6 6 −4 | 1.4193 | 65.74 | 4 | 73.0 | 1.0 | 31.2 | 6.5 |
| 7 5 −5 | 1.4162 | 65.90 | 4 | 85.6 | 1.4 | 26.4 | 4.6 |
| 10 0 −6 | 1.4151 | 65.96 | 2 | 120.4 | 1.4 | 72.5 | 17.5 |
| 3 7 −3 | 1.4145 | 65.99 | 4 | 46.6 | 0.4 | 22.8 | 3.5 |
| 7 1 1 | 1.4036 | 66.57 | 4 | 76.6 | 1.1 | 25.0 | 4.1 |
| 6 0 −7 | 1.3957 | 67.00 | 2 | 79.8 | 0.6 | 38.5 | 4.8 |
| 7 1 −7 | 1.3931 | 67.14 | 4 | 60.3 | 0.7 | 24.1 | 3.8 |
| 8 4 −1 | 1.3870 | 67.47 | 4 | 65.8 | 0.8 | 23.2 | 3.5 |
| 2 2 −6 | 1.3815 | 67.77 | 4 | 66.7 | 0.8 | 24.3 | 3.8 |
| 1 7 −3 | 1.3745 | 68.17 | 4 | 87.7 | 1.4 | 31.9 | 6.5 |
| 0 8 0 | 1.3721 | 68.30 | 2 | 143.4 | 1.8 | 62.7 | 12.5 |
| 5 7 −3 | 1.3717 | 68.33 | 4 | 98.8 | 1.7 | 43.9 | 12.2 |
| 10 2 −6 | 1.3703 | 68.41 | 4 | 90.7 | 1.4 | 31.7 | 6.4 |
| 10 0 −2 | 1.3676 | 68.56 | 2 | 66.2 | 0.4 | 35.2 | 3.9 |
| 1 1 5 | 1.3641 | 68.76 | 4 | 87.4 | 1.3 | 37.2 | 8.7 |
| 3 7 1 | 1.3623 | 68.87 | 4 | 106.2 | 2.0 | 46.9 | 13.8 |
| 5 7 −1 | 1.3604 | 68.97 | 4 | 95.1 | 1.6 | 52.0 | 16.9 |
| 5 1 −7 | 1.3566 | 69.20 | 4 | 113.0 | 2.2 | 30.8 | 5.9 |
| 9 1 −7 | 1.3503 | 69.56 | 4 | 123.6 | 2.6 | 32.5 | 6.5 |

### Limits

As a test, six supercells were drawn from the harmonic phonons' own distribution of displacements, with zero-point motion. This is the rms force that the harmonic constants miss in them, as a share of the whole, at the first of 100, 300 and 600 K where it passes 40%. The test's supercell is smaller than the phonons', and has harmonic constants of its own. A large share need not shift an element's mean frequency much.

| T (K) | All atoms of S159 | O | K | V | Rb | Ag | Au |
| --- | --- | --- | --- | --- | --- | --- | --- |
| 300 | 33% | 37% | 49% | 28% | 61% | 57% | 23% |
| 600 | 55% | 60% | 63% | 44% | 67% | 80% | 34% |

Texture, absorption, anomalous scattering and diffuse scattering are left out. With the force constants interpolated between the supercell's own wave vectors, S159 has imaginary modes down to 0.55i THz, which are left out of any sum that meets them. At q = (−2/15, 4/15, 2/15) in the conventional cell's reciprocal axes, interpolation gives 0.55i THz, and a supercell that holds that wave vector gives 0.30 THz. So that mode is an artefact of the interpolation. False softness tends to overstate the atoms' thermal motion, and makes other values that hang on the lowest modes less sure. In S159 55% of the rms force at 600 K isn't harmonic, so its values at that temperature and above are rough. For Rb in S159 61% of the rms force isn't harmonic at 300 K, so that element's motion is rough from there. No separate long-range electric term is added to the phonons, so the splitting of longitudinal from transverse optical modes is missing at Γ and rough near it.

The expansion behind the warm cell proved to hang on the size of the strains used to find it, so that cell and its lines' angles are rough.

## Local structure and the atoms' vibrations of polymorph S159

The phonons here are calculated in the learned interatomic potential that was used for the structure search.

Total scattering and X-ray absorption fine structure see distances between atoms, blurred by vibration. Neighbours tend to move together, so the blur is less than their separate motions would give. For two atoms joined by the unit vector d, the mean square relative displacement is σ² = d·U₁·d + d·U₂·d − 2⟨(d·u₁)(d·u₂)⟩, where U is an atom's own mean square displacement and the last term is summed over all the phonons with their phases.

### Polymorph S159

The phonons are the learned potential's, from a supercell of 2840 atoms and a mesh of 8×8×8 wave vectors. Distances are those of its static structure, with no thermal expansion.

#### Near contacts

Each row is a set of contacts that symmetry makes equal, in the first shell of its two elements. Two elements are listed if their shortest distance is within 1.25 times the larger of their nearest-neighbour distances. A shell ends at the widest gap in their distances that begins within 1.35 times the shortest. σ² is in Å². The last column is the share of the two atoms' separate motion at 300 K that their moving together removes.

| Pair | Length (Å) | In the primitive cell | σ² at 20 K | σ² at 100 K | σ² at 200 K | σ² at 300 K | σ² at 450 K | σ² at 600 K | Correlation |
| --- | --- | --- | --- | --- | --- | --- | --- | --- | --- |
| K–O | 2.648 | 2 | 0.0054 | 0.0069 | 0.0107 | 0.0149 | 0.0215 | 0.0282 | 64% |
| K–O | 2.657 | 2 | 0.0061 | 0.0072 | 0.0104 | 0.0143 | 0.0206 | 0.0270 | 66% |
| K–O | 2.676 | 2 | 0.0061 | 0.0075 | 0.0113 | 0.0157 | 0.0227 | 0.0298 | 63% |
| K–O | 2.680 | 2 | 0.0062 | 0.0077 | 0.0116 | 0.0162 | 0.0234 | 0.0308 | 66% |
| K–O | 2.706 | 2 | 0.0069 | 0.0089 | 0.0138 | 0.0193 | 0.0281 | 0.0370 | 60% |
| K–O | 2.759 | 2 | 0.0073 | 0.0094 | 0.0145 | 0.0204 | 0.0297 | 0.0391 | 63% |
| K–O | 2.773 | 2 | 0.0074 | 0.0100 | 0.0159 | 0.0225 | 0.0328 | 0.0432 | 65% |
| K–O | 2.885 | 2 | 0.0085 | 0.0121 | 0.0199 | 0.0285 | 0.0418 | 0.0553 | 38% |
| K–O | 2.895 | 2 | 0.0112 | 0.0200 | 0.0355 | 0.0518 | 0.0768 | 0.1019 | 33% |
| K–O | 3.030 | 2 | 0.0096 | 0.0160 | 0.0277 | 0.0401 | 0.0593 | 0.0786 | 22% |
| K–O | 3.202 | 2 | 0.0171 | 0.0426 | 0.0805 | 0.1194 | 0.1781 | 0.2370 | −18% |
| V–O | 1.618 | 2 | 0.0014 | 0.0014 | 0.0014 | 0.0015 | 0.0016 | 0.0018 | 96% |
| V–O | 1.630 | 2 | 0.0015 | 0.0015 | 0.0015 | 0.0015 | 0.0017 | 0.0019 | 95% |
| V–O | 1.634 | 2 | 0.0015 | 0.0015 | 0.0015 | 0.0015 | 0.0016 | 0.0018 | 96% |
| V–O | 1.637 | 2 | 0.0015 | 0.0015 | 0.0015 | 0.0015 | 0.0017 | 0.0019 | 96% |
| V–O | 1.643 | 2 | 0.0015 | 0.0015 | 0.0015 | 0.0016 | 0.0017 | 0.0019 | 96% |
| V–O | 1.644 | 2 | 0.0015 | 0.0015 | 0.0015 | 0.0016 | 0.0017 | 0.0019 | 96% |
| V–O | 1.660 | 2 | 0.0016 | 0.0016 | 0.0016 | 0.0017 | 0.0018 | 0.0021 | 95% |
| V–O | 1.722 | 2 | 0.0018 | 0.0018 | 0.0018 | 0.0019 | 0.0021 | 0.0025 | 97% |
| V–O | 1.777 | 2 | 0.0019 | 0.0020 | 0.0020 | 0.0022 | 0.0026 | 0.0031 | 95% |
| V–O | 1.789 | 2 | 0.0020 | 0.0020 | 0.0021 | 0.0022 | 0.0026 | 0.0031 | 95% |
| V–O | 1.800 | 2 | 0.0020 | 0.0020 | 0.0021 | 0.0023 | 0.0027 | 0.0033 | 92% |
| V–O | 1.808 | 2 | 0.0020 | 0.0021 | 0.0022 | 0.0024 | 0.0029 | 0.0034 | 92% |
| V–O | 1.810 | 2 | 0.0020 | 0.0020 | 0.0021 | 0.0023 | 0.0028 | 0.0033 | 92% |
| V–O | 1.820 | 2 | 0.0021 | 0.0021 | 0.0022 | 0.0025 | 0.0030 | 0.0036 | 93% |
| V–O | 1.826 | 2 | 0.0021 | 0.0021 | 0.0023 | 0.0025 | 0.0030 | 0.0037 | 94% |
| V–O | 1.833 | 2 | 0.0021 | 0.0021 | 0.0023 | 0.0025 | 0.0031 | 0.0037 | 93% |
| Rb–O | 2.767 | 2 | 0.0051 | 0.0064 | 0.0096 | 0.0133 | 0.0191 | 0.0251 | 71% |
| Rb–O | 2.934 | 2 | 0.0066 | 0.0096 | 0.0156 | 0.0223 | 0.0326 | 0.0431 | 57% |
| Rb–O | 3.024 | 2 | 0.0078 | 0.0127 | 0.0217 | 0.0314 | 0.0463 | 0.0614 | 42% |
| Rb–O | 3.179 | 2 | 0.0120 | 0.0267 | 0.0494 | 0.0729 | 0.1086 | 0.1444 | 11% |
| Rb–O | 3.343 | 2 | 0.0133 | 0.0326 | 0.0614 | 0.0909 | 0.1355 | 0.1803 | −3% |
| Rb–O | 3.513 | 2 | 0.0081 | 0.0217 | 0.0408 | 0.0602 | 0.0895 | 0.1190 | 2% |
| Ag–O | 2.336 | 2 | 0.0044 | 0.0056 | 0.0084 | 0.0116 | 0.0167 | 0.0219 | 72% |
| Ag–O | 2.341 | 2 | 0.0045 | 0.0063 | 0.0099 | 0.0140 | 0.0203 | 0.0267 | 79% |
| Ag–O | 2.396 | 2 | 0.0049 | 0.0075 | 0.0123 | 0.0174 | 0.0254 | 0.0336 | 77% |
| Ag–O | 2.427 | 2 | 0.0053 | 0.0084 | 0.0140 | 0.0200 | 0.0293 | 0.0387 | 60% |
| Ag–O | 2.450 | 2 | 0.0049 | 0.0091 | 0.0159 | 0.0230 | 0.0338 | 0.0448 | 43% |
| Ag–O | 2.546 | 2 | 0.0073 | 0.0142 | 0.0252 | 0.0368 | 0.0545 | 0.0723 | 39% |
| Ag–O | 2.602 | 2 | 0.0076 | 0.0145 | 0.0258 | 0.0376 | 0.0557 | 0.0739 | 25% |
| Ag–O | 2.636 | 2 | 0.0102 | 0.0263 | 0.0494 | 0.0731 | 0.1089 | 0.1448 | 2% |
| Ag–O | 2.878 | 2 | 0.0134 | 0.0391 | 0.0748 | 0.1111 | 0.1658 | 0.2207 | −18% |
| Au–O | 2.004 | 2 | 0.0022 | 0.0022 | 0.0023 | 0.0027 | 0.0034 | 0.0042 | 96% |
| K–Ag | 3.306 | 1 | 0.0053 | 0.0098 | 0.0176 | 0.0258 | 0.0383 | 0.0509 | 48% |
| K–Ag | 3.500 | 1 | 0.0059 | 0.0119 | 0.0219 | 0.0324 | 0.0481 | 0.0640 | 32% |
| K–Ag | 3.617 | 1 | 0.0065 | 0.0128 | 0.0236 | 0.0349 | 0.0519 | 0.0691 | 32% |
| K–Ag | 3.910 | 1 | 0.0050 | 0.0084 | 0.0149 | 0.0218 | 0.0323 | 0.0429 | 38% |
| K–Ag | 3.933 | 1 | 0.0053 | 0.0099 | 0.0179 | 0.0262 | 0.0390 | 0.0518 | 32% |

Where a shell is narrow, a measurement sees its thermal σ² and the static variance of its lengths added together. By kind, and split at any gap of over 0.2 Å, these are:

| Pair | Contacts in the primitive cell | Mean length (Å) | Static variance (Å²) | Thermal σ² at 20 K (Å²) | At 300 K | Range of lengths (Å) | Range of σ² at 300 K |
| --- | --- | --- | --- | --- | --- | --- | --- |
| K–O | 22 | 2.810 | 0.0286 | 0.0083 | 0.0330 | 2.648 to 3.202 | 0.0143 to 0.1194 |
| V–O | 32 | 1.728 | 0.0070 | 0.0018 | 0.0020 | 1.618 to 1.833 | 0.0015 to 0.0025 |
| Rb–O | 12 | 3.127 | 0.0626 | 0.0088 | 0.0485 | 2.767 to 3.513 | 0.0133 to 0.0909 |
| Ag–O from 2.34 Å | 16 | 2.467 | 0.0116 | 0.0062 | 0.0292 | 2.336 to 2.636 | 0.0116 to 0.0731 |
| Ag–O from 2.88 Å | 2 | 2.878 | 0.0000 | 0.0134 | 0.1111 | 2.878 to 2.878 | 0.1111 to 0.1111 |
| Au–O | 2 | 2.004 | 0.0000 | 0.0022 | 0.0027 | 2.004 to 2.004 | 0.0027 to 0.0027 |
| K–Ag from 3.31 Å | 3 | 3.474 | 0.0164 | 0.0059 | 0.0310 | 3.306 to 3.617 | 0.0258 to 0.0349 |
| K–Ag from 3.91 Å | 2 | 3.921 | 0.0001 | 0.0051 | 0.0240 | 3.910 to 3.933 | 0.0218 to 0.0262 |

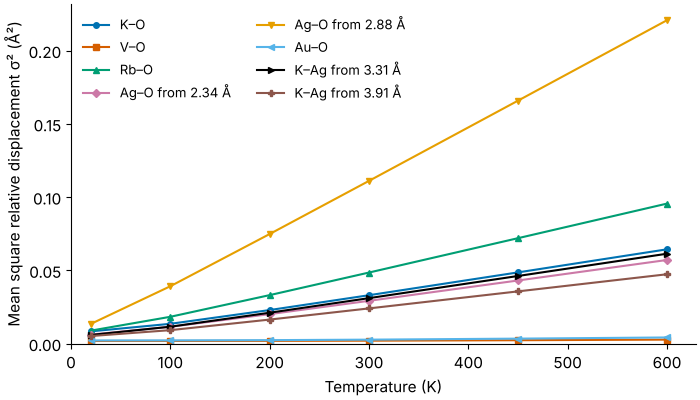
The mean σ² of each kind of near contact in S159. A stiff bond has a small value that rises slowly.

#### Pair distribution

Every pair within 13.5 Å adds a Gaussian of variance σ² at its distance. With ρᵢⱼ(r) the pairs of two elements per Å and per atom, each counted from both of its atoms, ρ the atoms per Å³ and w an element's weight, G(r) = Σ wᵢ·wⱼ·ρᵢⱼ(r)/(⟨w⟩²·r) − 4πr·ρ. Here ρ = 1/15.387. For X-rays w is taken as the atomic number, and for neutrons it is the natural element's scattering length in pymatgen's table. That length is negative for V, whose pairs with the other elements give negative peaks. At 300 K, in 1/Å²:

| r (Å) | X-rays | neutrons |
| --- | --- | --- |
| 1.20 | −0.98 | −0.98 |
| 1.30 | −1.06 | −1.06 |
| 1.40 | −1.14 | −1.14 |
| 1.50 | −1.22 | −1.23 |
| 1.60 | 0.42 | −1.61 |
| 1.70 | −0.05 | −1.63 |
| 1.80 | 0.69 | −1.85 |
| 1.90 | −1.02 | −1.50 |
| 2.00 | −0.79 | −0.76 |
| 2.10 | −1.46 | −1.42 |
| 2.20 | −1.39 | −1.25 |
| 2.30 | −1.05 | −0.75 |
| 2.40 | −0.93 | −0.54 |
| 2.50 | −1.06 | −0.54 |
| 2.60 | −1.02 | 0.37 |
| 2.70 | −0.66 | 2.75 |
| 2.80 | −0.16 | 4.50 |
| 2.90 | 0.31 | 3.67 |
| 3.00 | 0.06 | 1.36 |
| 3.10 | −0.62 | 0.37 |
| 3.20 | −0.69 | 0.37 |
| 3.30 | 0.24 | 0.52 |
| 3.40 | 1.10 | 0.49 |
| 3.50 | 1.33 | 0.16 |
| 3.60 | 1.78 | −0.34 |
| 3.70 | 2.12 | −0.81 |
| 3.80 | 1.76 | −1.13 |
| 3.90 | 0.92 | −1.29 |
| 4.00 | 0.18 | −1.32 |
| 4.10 | −0.13 | −1.39 |
| 4.20 | 0.01 | −1.29 |
| 4.30 | 0.44 | −0.97 |
| 4.40 | 0.83 | −0.51 |
| 4.50 | 0.75 | −0.19 |
| 4.60 | 0.30 | 0.05 |
| 4.70 | −0.16 | 0.36 |
| 4.80 | −0.46 | 0.75 |
| 4.90 | −0.61 | 1.10 |
| 5.00 | −0.72 | 1.21 |
| 5.10 | −0.92 | 0.95 |
| 5.20 | −1.27 | 0.47 |
| 5.30 | −1.61 | 0.01 |
| 5.40 | −1.68 | −0.20 |
| 5.50 | −1.35 | −0.09 |
| 5.60 | −0.76 | 0.19 |
| 5.70 | −0.21 | 0.35 |
| 5.80 | 0.04 | 0.23 |
| 5.90 | 0.02 | −0.01 |
| 6.00 | −0.09 | −0.18 |
| 6.10 | −0.14 | −0.29 |
| 6.20 | −0.06 | −0.36 |
| 6.30 | 0.09 | −0.40 |
| 6.40 | 0.16 | −0.38 |
| 6.50 | 0.15 | −0.28 |
| 6.60 | 0.14 | −0.18 |
| 6.70 | 0.12 | −0.22 |
| 6.80 | 0.09 | −0.39 |
| 6.90 | 0.21 | −0.54 |
| 7.00 | 0.66 | −0.52 |
| 7.10 | 1.39 | −0.27 |
| 7.20 | 2.07 | 0.11 |
| 7.30 | 2.29 | 0.52 |
| 7.40 | 1.98 | 0.92 |
| 7.50 | 1.24 | 1.23 |
| 7.60 | 0.24 | 1.34 |
| 7.70 | −0.80 | 1.22 |
| 7.80 | −1.55 | 0.90 |
| 7.90 | −1.83 | 0.43 |
| 8.00 | −1.71 | −0.14 |

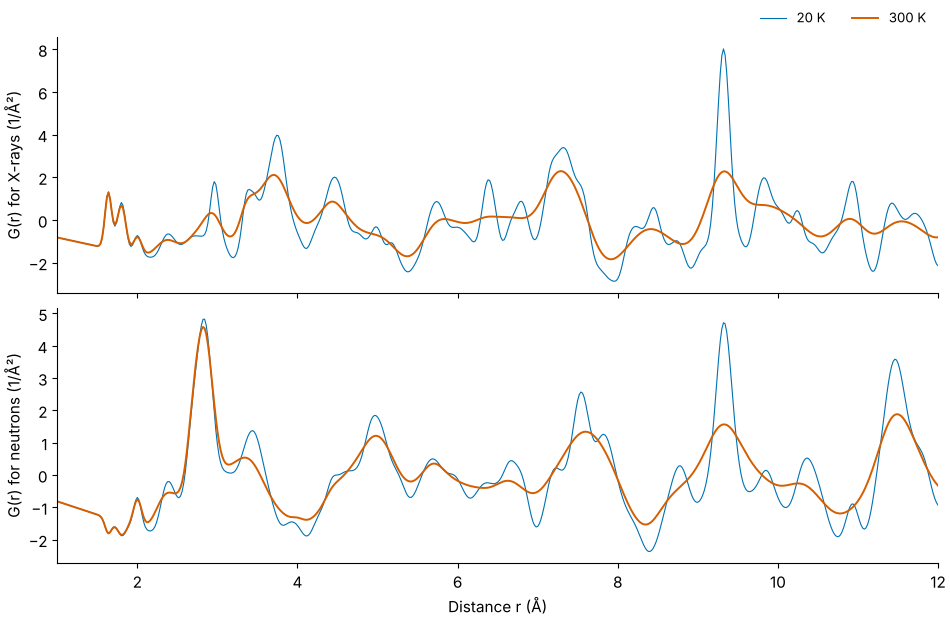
The reduced pair distribution function of S159 at 20 and 300 K, weighted for X-rays and for neutrons. The peaks' widths come from harmonic vibration alone, with no instrument's blur.

#### Kinetic energies and isotopes

An atom's kinetic energy K is half of its share of every mode's energy, and its mean force constant is its mass times its mean square angular frequency. K exceeds the classical 3kT/2 by an amount that, when hot, goes as the force constant over the mass, so among one element's sites the stiffest draws the heavy isotopes most. Modes too soft to count elsewhere are given their classical energy here. For a nominal isotope one unit heavier than the element's mean mass m, whether or not it has one, ln β = (K/kT − 3/2)/(m + 1), to first order in the mass. For the first site below at 300 K that is (54.856/25.852 − 1.5)/(16.00 + 1) = 36.59×10⁻³. Between two phases at equilibrium the difference of their 1000 ln β is the vibrational part of the fractionation, per thousand. In the heaviest elements the nucleus's size matters more.

| Element | Atoms | Nearest neighbour (Å) | K at 20 K (meV) | K at 300 K | K at 600 K | Force constant (N/m) | 1000 ln β at 300 K | At 600 K |
| --- | --- | --- | --- | --- | --- | --- | --- | --- |
| O | 2 | 1.800 | 39.733 | 54.856 | 86.639 | 242 | 36.59 | 10.33 |
| O | 2 | 1.808 | 39.707 | 54.571 | 86.393 | 235 | 35.94 | 10.05 |
| O | 2 | 1.789 | 40.331 | 54.900 | 86.582 | 240 | 36.69 | 10.27 |
| O | 2 | 1.660 | 36.931 | 53.943 | 86.294 | 236 | 34.51 | 9.94 |
| O | 2 | 1.644 | 36.899 | 54.523 | 86.734 | 249 | 35.83 | 10.44 |
| O | 2 | 1.643 | 37.988 | 54.871 | 86.922 | 254 | 36.62 | 10.66 |
| O | 2 | 1.630 | 36.500 | 54.641 | 86.879 | 254 | 36.10 | 10.61 |
| O | 2 | 1.777 | 39.817 | 54.896 | 86.628 | 242 | 36.68 | 10.32 |
| O | 2 | 1.637 | 37.905 | 55.026 | 87.039 | 257 | 36.97 | 10.79 |
| O | 2 | 1.722 | 41.980 | 55.929 | 87.142 | 254 | 39.03 | 10.91 |
| O | 2 | 1.618 | 38.898 | 55.721 | 87.522 | 272 | 38.56 | 11.34 |
| O | 2 | 1.634 | 36.620 | 54.744 | 86.939 | 256 | 36.33 | 10.68 |
| K | 1 | 2.680 | 12.346 | 40.310 | 78.331 | 48 | 1.48 | 0.37 |
| K | 1 | 2.648 | 13.391 | 40.514 | 78.435 | 55 | 1.67 | 0.42 |
| K | 1 | 2.676 | 11.595 | 40.048 | 78.198 | 40 | 1.22 | 0.31 |
| V | 2 | 1.634 | 36.546 | 54.186 | 86.427 | 761 | 11.47 | 3.30 |
| V | 2 | 1.643 | 37.310 | 54.475 | 86.562 | 771 | 11.69 | 3.35 |
| V | 2 | 1.618 | 36.937 | 54.112 | 86.312 | 748 | 11.42 | 3.26 |
| V | 2 | 1.630 | 37.078 | 54.309 | 86.456 | 762 | 11.57 | 3.31 |
| Rb | 1 | 2.767 | 8.106 | 39.450 | 77.895 | 46 | 0.30 | 0.08 |
| Ag | 1 | 2.336 | 7.298 | 39.366 | 77.853 | 51 | 0.21 | 0.05 |
| Ag | 1 | 2.341 | 7.409 | 39.375 | 77.858 | 52 | 0.21 | 0.05 |
| Ag | 1 | 2.427 | 6.224 | 39.156 | 77.747 | 33 | 0.13 | 0.03 |
| Au | 1 | 2.004 | 8.528 | 40.030 | 78.212 | 208 | 0.24 | 0.06 |

### Limits

As a test, six supercells were drawn from the harmonic phonons' own distribution of displacements, with zero-point motion. This is the rms force that the harmonic constants miss in them, as a share of the whole, at the first of 100, 300 and 600 K where it passes 40%. The test's supercell is smaller than the phonons', and has harmonic constants of its own. A large share need not shift an element's mean frequency much.

| T (K) | All atoms of S159 | O | K | V | Rb | Ag | Au |
| --- | --- | --- | --- | --- | --- | --- | --- |
| 300 | 33% | 37% | 49% | 28% | 61% | 57% | 23% |
| 600 | 55% | 60% | 63% | 44% | 67% | 80% | 34% |

The motion is harmonic, so the peaks are symmetric. These values have no error bar of their own. With the force constants interpolated between the supercell's own wave vectors, S159 has imaginary modes down to 0.55i THz, which are left out of any sum that meets them. At q = (−2/15, 4/15, 2/15) in the conventional cell's reciprocal axes, interpolation gives 0.55i THz, and a supercell that holds that wave vector gives 0.30 THz. So that mode is an artefact of the interpolation. False softness tends to overstate the atoms' thermal motion, and makes other values that hang on the lowest modes less sure. In S159 55% of the rms force at 600 K isn't harmonic, so its values at that temperature and above are rough. For Rb in S159 61% of the rms force isn't harmonic at 300 K, so that element's motion is rough from there. No separate long-range electric term is added to the phonons, so the splitting of longitudinal from transverse optical modes is missing at Γ and rough near it. The K–O shell has no clear end, as the next distance after 3.202 Å is 3.518 Å.

## Optical properties of K3RbV8Ag3AuO24 in polymorph S159

It is one ordered structure, in space group Cm.

#### Set-up

The cell has 40 atoms, and these vectors in Å, which fix the axes x, y and z and all fractional coordinates: a₁ = (7.4845, -5.4700, 0.0077); a₂ = (7.4845, 5.4700, 0.0077); a₃ = (1.1104, -5.4700, 7.4003). The ground state is that of r²SCAN+rVV10 in VASP, at 600 eV on a 3×2×3 mesh, with 360 valence electrons.

```
       N       E                     dE             d eps       ncg     rms          rms(c)
DAV:   1    -0.498849554384E+03   -0.49885E+03   -0.80648E+00  8085   0.232E+01    0.107E+01
DAV:   2    -0.498948097600E+03   -0.98543E-01   -0.13889E+00  8580   0.209E+01    0.951E+00
DAV:   3    -0.498617641672E+03    0.33046E+00   -0.46138E-01  8355   0.139E+01    0.756E+00
DAV:   4    -0.498621368717E+03   -0.37270E-02   -0.25681E-01  8820   0.381E+00    0.493E+00
DAV:   5    -0.498600970094E+03    0.20399E-01   -0.54699E-02  8940   0.220E+00    0.458E-01
DAV:   6    -0.498600875068E+03    0.95027E-04   -0.26119E-02  8925   0.118E+00    0.668E-01
DAV:   7    -0.498600653191E+03    0.22188E-03   -0.38614E-03  8985   0.747E-01    0.377E-01
DAV:   8    -0.498600494177E+03    0.15901E-03   -0.14322E-03  9000   0.405E-01    0.101E-01
DAV:   9    -0.498600508079E+03   -0.13902E-04   -0.46330E-04  9000   0.141E-01    0.614E-02
DAV:  10    -0.498600493260E+03    0.14818E-04   -0.11475E-04  6915   0.840E-02    0.545E-02
DAV:  11    -0.498600501531E+03   -0.82702E-05   -0.53059E-05  5775   0.702E-02
   1 F= -.49860050E+03 E0= -.49860050E+03  d E =-.479478E-23
```

Its density was then held while many empty bands were found on other meshes. ε₂ is the sum of the squared dipoles of all the vertical transitions at each energy, integrated by tetrahedra, and ε₁ follows from it by the Kramers–Kronig relation. This treats electrons and holes as independent, so it has no excitons, no local fields and no transitions that need a phonon. These are the optical run's main settings.

```
ENCUT = 600
NBANDS = 358
ISMEAR = -5
SIGMA = 0.03
METAGGA = R2SCAN
LUSE_VDW = True
BPARAM = 11.95
CPARAM = 0.0093
ICHARG = 11
LOPTICS = True
OMEGAMAX = 120
NEDOS = 12001
CSHIFT = 1e-06
```

#### Convergence

On the 2×2×2 mesh VASP's real part begins with the static tensor:

```
  frequency dependent      REAL DIELECTRIC FUNCTION (independent particle, no local field effects) density-density
     E(ev)        X           Y           Z          XY          YZ          ZX
    0.000000    4.227087    5.250197    4.353985    0.000000    0.000000   -0.423546
```

On the 3×3×3 mesh VASP's real part begins with the static tensor:

```
  frequency dependent      REAL DIELECTRIC FUNCTION (independent particle, no local field effects) density-density
     E(ev)        X           Y           Z          XY          YZ          ZX
    0.000000    4.229327    5.247824    4.357087    0.000000    0.000000   -0.422900
```

| Mesh | Distinct points | Bands | Complete to (eV) | Least direct gap (eV) | ε₁(0) along x | Along y | Along z | Mean |
| --- | --- | --- | --- | --- | --- | --- | --- | --- |
| 2×2×2 | 6 | 360 | 23.14 | 1.888 | 4.227 | 5.250 | 4.354 | 4.610 |
| 3×3×3 | 10 | 360 | 23.16 | 1.888 | 4.229 | 5.248 | 4.357 | 4.611 |

A run is complete up to its top band's lowest level, measured from the valence top. VASP rounds the number of bands up to suit its processors, so two meshes can have unlike numbers. The finer mesh is the one used from here on. As a check, the static limit was also summed directly from the dipoles at the mesh's points, as ε = 1 + (8π e²/V) Σ w r²/ΔE, where r² is the squared dipole as a mean over x, y and z, with e² = 14.400 eV Å, V = 605.84 Å³ and w each point's weight with its spins. That gives 4.604, against 4.611 from VASP. Up to 21 eV, where both runs are complete, this sum is 4.423 on the coarser mesh and 4.422 on the finer. The table shows how this sum and the oscillator strengths build up with the transitions' energy.

| Up to (eV) | ε₁(0) so far | Electrons' worth of strength |
| --- | --- | --- |
| 2 | 1.008 | 0.01 |
| 3 | 1.222 | 0.64 |
| 4 | 1.659 | 3.09 |
| 5 | 2.219 | 8.12 |
| 6 | 2.752 | 15.11 |
| 7 | 3.113 | 21.77 |
| 8 | 3.433 | 29.73 |
| 9 | 3.721 | 38.75 |
| 10 | 3.881 | 44.97 |
| 12 | 4.026 | 52.60 |
| 14 | 4.142 | 61.15 |
| 16 | 4.230 | 69.81 |
| 18 | 4.302 | 79.05 |
| 20 | 4.379 | 91.11 |
| 22 | 4.462 | 107.29 |
| 24 | 4.530 | 122.90 |
| 26 | 4.559 | 130.91 |
| 28 | 4.570 | 134.52 |
| 30 | 4.574 | 135.79 |
| all | 4.604 | 161.93 |

A complete set of bands would give about the cell's 360 electrons, so 198 are missing, all in transitions above 23.16 eV. One electron's strength at the energy ΔE adds (4π e² ħ²/mV)/ΔE² = 2.28 eV²/ΔE² to the static permittivity. So the permittivity here is too low, by at most 198 × 2.28/23.16² = 0.84, and by less as far as those transitions lie higher.

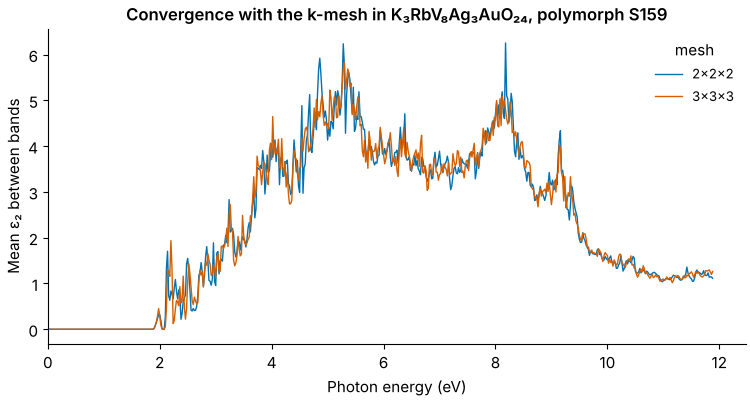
The mean ε₂ of transitions between bands on each k-mesh, as calculated, with no shift and no further smoothing.

#### The gap

The band edges were sought on the finer mesh and in a further run at the held density, at Γ and at the band edges' own points. These are VASP's levels in eV round the gap, where the edges and the least direct gap lie.

```
 k-point     2 :       0.3333    0.3333    0.0000
  band No.  band energies     occupation
    179       2.1631      2.00000
    180       2.3979      2.00000
    181       4.2959      0.00000
    182       4.4965      0.00000
 k-point     1 :       0.0000    0.0000    0.0000
  band No.  band energies     occupation
    179       2.1597      2.00000
    180       2.3706      2.00000
    181       4.2590      0.00000
    182       4.5020      0.00000
```

So r²SCAN+rVV10 has the valence top at (0.333, 0.333, 0) and the conduction bottom at Γ, and its gap is 4.2590 − 2.3979 = 1.861 eV. The least direct gap is 1.888 eV, at Γ.

A semilocal functional tends to make gaps too narrow, so the levels were calculated again in the hybrid HSE06. A gap needs fewer k-points than a spectrum does. It was run at 500 eV on a 3×2×2 mesh, with the band edges' own points added at no weight where the mesh lacks them. r²SCAN was run first with the same settings and no rVV10, to give the starting orbitals and a gap to compare with.

```
 k-point     9 :       0.3333    0.3333    0.0000
  band No.  band energies     occupation
    179       2.1746      2.00000
    180       2.4099      2.00000
    181       4.3157      0.00000
    182       4.5164      0.00000
 k-point     1 :       0.0000    0.0000    0.0000
  band No.  band energies     occupation
    179       2.1713      2.00000
    180       2.3828      2.00000
    181       4.2797      0.00000
    182       4.5231      0.00000
```

Its gap is 4.2797 − 2.4099 = 1.870 eV, and its least direct gap among these few points 1.897 eV. The hybrid then took these settings and cycles.

```
ENCUT = 500
NBANDS = 220
GGA = PE
LHFCALC = True
HFSCREEN = 0.20787
PRECFOCK = Fast
```

```
       N       E                     dE             d eps       ncg     rms          rms(c)
DAV:   1    -0.364851273729E+03   -0.36485E+03   -0.56463E+00  7060   0.295E+01    0.801E+00
DAV:   2    -0.364407963434E+03    0.44331E+00   -0.92860E-01  7540   0.118E+01    0.546E+00
DAV:   3    -0.364504389590E+03   -0.96426E-01   -0.36836E-01  7920   0.597E+00    0.495E+00
DAV:   4    -0.364463952849E+03    0.40437E-01   -0.79715E-02  7560   0.286E+00    0.359E+00
DAV:   5    -0.364471240130E+03   -0.72873E-02   -0.53241E-02  6840   0.150E+00    0.276E+00
DAV:   6    -0.364469166033E+03    0.20741E-02   -0.55573E-03  5020   0.104E+00    0.216E+00
DAV:   7    -0.364468964490E+03    0.20154E-03   -0.13533E-03  3540   0.638E-01
   1 F= -.36446896E+03 E0= -.36446896E+03  d E =-.132154E-12
```

These are its levels at every point that was run.

```
 k-point     1 :       0.0000    0.0000    0.0000
  band No.  band energies     occupation
    179       1.4488      2.00000
    180       1.6656      2.00000
    181       4.7434      0.00000
    182       4.9899      0.00000
 k-point     2 :       0.3333    0.0000    0.0000
  band No.  band energies     occupation
    179       1.4219      2.00000
    180       1.6455      2.00000
    181       4.8082      0.00000
    182       5.0371      0.00000
 k-point     3 :       0.0000    0.5000    0.0000
  band No.  band energies     occupation
    179       1.4133      2.00000
    180       1.6443      2.00000
    181       4.8749      0.00000
    182       4.9829      0.00000
 k-point     4 :       0.3333    0.5000    0.0000
  band No.  band energies     occupation
    179       1.4376      2.00000
    180       1.6900      2.00000
    181       4.8139      0.00000
    182       4.9956      0.00000
 k-point     5 :       0.0000    0.0000    0.5000
  band No.  band energies     occupation
    179       1.4513      2.00000
    180       1.6429      2.00000
    181       4.8460      0.00000
    182       4.9641      0.00000
 k-point     6 :       0.3333    0.0000    0.5000
  band No.  band energies     occupation
    179       1.4249      2.00000
    180       1.6433      2.00000
    181       4.8643      0.00000
    182       4.9892      0.00000
 k-point     7 :       0.0000    0.5000    0.5000
  band No.  band energies     occupation
    179       1.4106      2.00000
    180       1.6404      2.00000
    181       4.8421      0.00000
    182       5.0043      0.00000
 k-point     8 :       0.3333    0.5000    0.5000
  band No.  band energies     occupation
    179       1.4459      2.00000
    180       1.6784      2.00000
    181       4.8559      0.00000
    182       4.9920      0.00000
 k-point     9 :       0.3333    0.3333    0.0000
  band No.  band energies     occupation
    179       1.4471      2.00000
    180       1.6952      2.00000
    181       4.7853      0.00000
    182       4.9911      0.00000
```

The valence top lies at (0.333, 0.333, 0) and the conduction bottom at Γ, so the gap is 4.7434 − 1.6952 = 3.048 eV. Among these points the least direct gap is 3.078 eV, at Γ. At the same settings the hybrid thus changes the gap by +1.178 eV. Those settings, with no rVV10, a lower cutoff and fewer points, take the gap from r²SCAN+rVV10's 1.861 to 1.870 eV, which no error bar here covers. Against the gap of the spectrum's own bands, HSE06's lies 3.0482 − 1.8611 = 1.1871 eV higher. Moving all their empty levels up by that puts their least direct gap at 1.888 + 1.187 = 3.08 eV.

For an error bar both were run again on a 2×2×2 mesh. First r²SCAN, then HSE06:

```
 k-point     4 :       0.5000    0.5000    0.0000
  band No.  band energies     occupation
    179       2.1749      2.00000
    180       2.4184      2.00000
    181       4.3256      0.00000
    182       4.5160      0.00000
 k-point     1 :       0.0000    0.0000    0.0000
  band No.  band energies     occupation
    179       2.1715      2.00000
    180       2.3831      2.00000
    181       4.2799      0.00000
    182       4.5233      0.00000
```

```
 k-point     4 :       0.5000    0.5000    0.0000
  band No.  band energies     occupation
    179       1.4452      2.00000
    180       1.7041      2.00000
    181       4.7989      0.00000
    182       4.9935      0.00000
 k-point     1 :       0.0000    0.0000    0.0000
  band No.  band energies     occupation
    179       1.4486      2.00000
    180       1.6657      2.00000
    181       4.7457      0.00000
    182       4.9920      0.00000
```

Here the gaps are 4.2799 − 2.4184 = 1.861 eV and 4.7457 − 1.7041 = 3.042 eV, so the hybrid's change is +1.180 eV. HSE06's gaps on the two meshes differ by |3.0482 − 3.0416| = 0.0066 eV.

Heavy atoms' orbitals make up part of the band edges, so r²SCAN was also run with spinors and spin–orbit coupling, self-consistently on a 2×2×2 mesh with the band edges' own points added. These are the edges without the coupling, and then with it, where each level holds one electron.

```
 k-point     4 :       0.5000    0.5000    0.0000
  band No.  band energies     occupation
    179       2.0922      2.00000
    180       2.3357      2.00000
    181       4.2429      0.00000
    182       4.4333      0.00000
 k-point     1 :       0.0000    0.0000    0.0000
  band No.  band energies     occupation
    179       2.0888      2.00000
    180       2.3004      2.00000
    181       4.1972      0.00000
    182       4.4406      0.00000
```

```
 k-point     4 :       0.5000    0.5000    0.0000
  band No.  band energies     occupation
    357       2.1302      1.00000
    358       2.1302      1.00000
    359       2.3727      1.00000
    360       2.3727      1.00000
    361       4.2428      0.00000
    362       4.2429      0.00000
    363       4.4330      0.00000
    364       4.4330      0.00000
 k-point     1 :       0.0000    0.0000    0.0000
  band No.  band energies     occupation
    357       2.1241      1.00000
    358       2.1241      1.00000
    359       2.3403      1.00000
    360       2.3403      1.00000
    361       4.1969      0.00000
    362       4.1969      0.00000
    363       4.4405      0.00000
    364       4.4405      0.00000
```

The gap goes from 4.1972 − 2.3357 = 1.861 eV to 4.1969 − 2.3727 = 1.824 eV, a change of -0.037 eV. Added to HSE06's gap, that gives 3.01 eV. The spectrum below leaves the coupling out.

#### Which transitions are allowed

A transition's oscillator strength along an axis is f = ΔE |r|² / (ħ²/2m), with r the dipole between its two states, read from VASP's file WAVEDER. It is added up over degenerate levels, for one spin. ħ²/2m is 3.810 eV Å². Here and below, physical constants are CODATA's. V1 is the highest filled band and C1 the lowest empty one. Here a transition counts as allowed if f reaches 0.05 along some axis, as forbidden if it stays under 0.001, and as weak in between. These are the lowest at the points of the further run, among those from at most the 11 highest filled bands to at most the 7 lowest empty ones, with r²SCAN+rVV10's own energies.

At Γ:

| ΔE (eV) | From | To | r² along x, y, z (Å²) | f along x | f along y | f along z | Kind |
| --- | --- | --- | --- | --- | --- | --- | --- |
| 1.888 | V1 (Ag d 64% and O p 23%) | C1 (V d 81% and O p 12%) | 0.0000, 0.0059, 0.0000 | 0.0000 | 0.0029 | 0.0000 | weak |
| 2.099 | V2 (Ag d 60% and O p 26%) | C1 (V d 81% and O p 12%) | 0.0000, 0.0533, 0.0000 | 0.0000 | 0.0294 | 0.0000 | weak |
| 2.131 | V1 (Ag d 64% and O p 23%) | C2 (V d 79% and O p 16%) | 0.0000, 0.1787, 0.0000 | 0.0000 | 0.1000 | 0.0000 | allowed |
| 2.239 | V1 (Ag d 64% and O p 23%) | C3 (V d 75% and O p 20%) | 0.0111, 0.0000, 0.0230 | 0.0065 | 0.0000 | 0.0135 | weak |
| 2.278 | V1 (Ag d 64% and O p 23%) | C4 (V d 77% and O p 17%) | 0.0000, 0.0742, 0.0000 | 0.0000 | 0.0443 | 0.0000 | weak |
| 2.342 | V2 (Ag d 60% and O p 26%) | C2 (V d 79% and O p 16%) | 0.0000, 0.0002, 0.0000 | 0.0000 | 0.0001 | 0.0000 | forbidden |
| 2.450 | V2 (Ag d 60% and O p 26%) | C3 (V d 75% and O p 20%) | 0.0014, 0.0000, 0.0033 | 0.0009 | 0.0000 | 0.0021 | weak |
| 2.470 | V3 (Ag d 70% and O p 21%) | C1 (V d 81% and O p 12%) | 0.0000, 0.0011, 0.0000 | 0.0000 | 0.0007 | 0.0000 | forbidden |
| 2.487 | V1 (Ag d 64% and O p 23%) | C5 (V d 72% and O p 23%) | 0.0027, 0.0000, 0.0022 | 0.0018 | 0.0000 | 0.0014 | weak |
| 2.489 | V2 (Ag d 60% and O p 26%) | C4 (V d 77% and O p 17%) | 0.0000, 0.1098, 0.0000 | 0.0000 | 0.0717 | 0.0000 | allowed |
| 2.538 | V4 (Ag d 62% and O p 30%) | C1 (V d 81% and O p 12%) | 0.0000, 0.0008, 0.0000 | 0.0000 | 0.0006 | 0.0000 | forbidden |
| 2.555 | V1 (Ag d 64% and O p 23%) | C6 (V d 74% and O p 23%) | 0.0109, 0.0000, 0.0002 | 0.0073 | 0.0000 | 0.0001 | weak |

At (0.333, 0.333, 0):

| ΔE (eV) | From | To | r² along x, y, z (Å²) | f along x | f along y | f along z | Kind |
| --- | --- | --- | --- | --- | --- | --- | --- |
| 1.898 | V1 (Ag d 64% and O p 25%) | C1 (V d 80% and O p 14%) | 0.0000, 0.1045, 0.0000 | 0.0000 | 0.0521 | 0.0000 | allowed |
| 2.099 | V1 (Ag d 64% and O p 25%) | C2 (V d 80% and O p 16%) | 0.0000, 0.2917, 0.0000 | 0.0000 | 0.1607 | 0.0000 | allowed |
| 2.133 | V2 (Ag d 61% and O p 26%) | C1 (V d 80% and O p 14%) | 0.0000, 0.1018, 0.0000 | 0.0000 | 0.0570 | 0.0000 | allowed |
| 2.158 | V1 (Ag d 64% and O p 25%) | C3 (V d 76% and O p 19%) | 0.0197, 0.0000, 0.0356 | 0.0112 | 0.0000 | 0.0202 | weak |
| 2.273 | V1 (Ag d 64% and O p 25%) | C4 (V d 76% and O p 20%) | 0.0058, 0.0000, 0.0017 | 0.0034 | 0.0000 | 0.0010 | weak |
| 2.333 | V2 (Ag d 61% and O p 26%) | C2 (V d 80% and O p 16%) | 0.0000, 0.0256, 0.0000 | 0.0000 | 0.0157 | 0.0000 | weak |
| 2.384 | V1 (Ag d 64% and O p 25%) | C5 (V d 77% and O p 17%) | 0.0000, 0.0146, 0.0000 | 0.0000 | 0.0092 | 0.0000 | weak |
| 2.392 | V2 (Ag d 61% and O p 26%) | C3 (V d 76% and O p 19%) | 0.0251, 0.0000, 0.0084 | 0.0158 | 0.0000 | 0.0053 | weak |
| 2.501 | V3 (Ag d 68% and O p 22%) | C1 (V d 80% and O p 14%) | 0.0000, 0.0003, 0.0000 | 0.0000 | 0.0002 | 0.0000 | forbidden |
| 2.508 | V2 (Ag d 61% and O p 26%) | C4 (V d 76% and O p 20%) | 0.1208, 0.0000, 0.0374 | 0.0795 | 0.0000 | 0.0246 | allowed |
| 2.565 | V4 (Ag d 61% and O p 31%) | C1 (V d 80% and O p 14%) | 0.0000, 0.0043, 0.0000 | 0.0000 | 0.0029 | 0.0000 | weak |
| 2.566 | V1 (Ag d 64% and O p 25%) | C6 (V d 77% and O p 16%) | 0.0000, 0.0174, 0.0000 | 0.0000 | 0.0117 | 0.0000 | weak |

The lowest transition, at Γ, goes from Ag d 64% and O p 23% to V d 81% and O p 12%. It is weak, with f = 0.003 along y. The lowest allowed one at the points listed lies 0.010 eV higher, at (0.333, 0.333, 0).

#### The spectrum

These are rows of VASP's imaginary part, every 0.1 eV and then every 0.5, on the 3×3×3 mesh, from just under the gap, before any shift.

```
  frequency dependent IMAGINARY DIELECTRIC FUNCTION (independent particle, no local field effects) density-density
     E(ev)      X         Y         Z        XY        YZ        ZX
    1.600000    0.000000    0.000000    0.000000    0.000000    0.000000    0.000000
    1.700000    0.000000    0.000000    0.000000    0.000000    0.000000    0.000000
    1.800000    0.000000    0.000000    0.000000    0.000000    0.000000    0.000000
    1.900000    0.001735    0.034643    0.000629    0.000000    0.000000   -0.000280
    2.000000    0.114032    0.686504    0.058298    0.000000    0.000000   -0.002301
    2.100000    0.004682    0.042687    0.002709    0.000000    0.000000   -0.003431
    2.200000    1.087467    4.523656    0.963846    0.000000    0.000000   -0.797862
    2.300000    0.237205    1.477209    0.137655    0.000000    0.000000   -0.136473
    2.400000    0.452684    0.677069    0.249379    0.000000    0.000000   -0.302121
    2.500000    1.831337    0.786137    0.529224    0.000000    0.000000   -0.931659
    2.600000    0.380249    0.914570    0.331341    0.000000    0.000000   -0.316054
    2.700000    1.020101    1.345424    0.701519    0.000000    0.000000   -0.704662
    2.800000    1.614362    1.614698    0.949767    0.000000    0.000000   -0.775813
    2.900000    0.871135    2.764293    1.181007    0.000000    0.000000   -0.177586
    3.000000    1.057414    1.417140    0.749361    0.000000    0.000000   -0.425712
    3.100000    2.679602    2.298475    1.033302    0.000000    0.000000    0.220095
    3.200000    2.458332    3.061117    1.372572    0.000000    0.000000    0.308951
    3.300000    1.507853    2.576532    2.704774    0.000000    0.000000   -0.629825
    3.400000    0.975550    2.351106    3.033471    0.000000    0.000000   -0.300448
    3.500000    1.576113    3.031357    1.756648    0.000000    0.000000   -0.566307
    3.600000    1.271237    3.241160    1.515100    0.000000    0.000000   -0.069726
    3.700000    1.404059    4.418013    2.623882    0.000000    0.000000    0.297950
    3.800000    2.711135    3.986716    3.943331    0.000000    0.000000    0.029101
    3.900000    3.255097    4.033672    2.902008    0.000000    0.000000    0.282285
    4.000000    2.797773    3.913752    3.134824    0.000000    0.000000    0.140003
    4.100000    3.179334    3.740795    4.310181    0.000000    0.000000    0.764274
    4.200000    2.748324    3.986008    3.812689    0.000000    0.000000    0.435364
    4.300000    2.752237    3.344081    2.717050    0.000000    0.000000   -0.153648
    4.400000    3.888604    3.719997    3.804579    0.000000    0.000000   -0.704633
    4.500000    2.923385    3.863827    4.161273    0.000000    0.000000   -1.141286
    4.600000    3.562410    4.366655    5.026446    0.000000    0.000000   -1.511305
    4.700000    3.926860    3.277763    4.625983    0.000000    0.000000   -1.682837
    4.800000    6.288069    3.965071    5.968879    0.000000    0.000000   -2.043120
    4.900000    5.579274    4.834857    5.135465    0.000000    0.000000   -1.296866
    5.000000    4.470846    4.545846    4.611738    0.000000    0.000000   -1.217395
    5.100000    5.054886    4.237799    5.061529    0.000000    0.000000   -1.933058
    5.200000    4.605953    6.057017    4.531465    0.000000    0.000000   -2.061843
    5.300000    4.573743    8.204222    5.184634    0.000000    0.000000   -2.005419
    5.400000    4.651428    6.605901    4.496434    0.000000    0.000000   -0.839185
    5.500000    4.422972    5.309147    4.007037    0.000000    0.000000   -1.082621
    5.600000    4.050589    5.635726    3.988248    0.000000    0.000000   -1.315735
    5.700000    3.432875    6.266581    3.084175    0.000000    0.000000   -0.626964
    5.800000    3.136254    5.120271    3.537512    0.000000    0.000000   -0.517472
    5.900000    2.949947    5.814018    3.627358    0.000000    0.000000   -0.950468
    6.000000    2.739390    5.090056    3.539422    0.000000    0.000000   -1.032263
    6.100000    2.941468    5.486987    3.619870    0.000000    0.000000   -1.068234
    6.200000    3.290034    4.647998    3.059206    0.000000    0.000000   -0.805989
    6.300000    3.152602    5.953497    3.750324    0.000000    0.000000   -0.692351
    6.400000    3.125262    4.746171    3.433676    0.000000    0.000000   -0.421052
    6.500000    2.722528    4.597412    3.005234    0.000000    0.000000   -0.638655
    6.600000    2.811327    5.005893    3.246843    0.000000    0.000000   -0.131564
    6.700000    2.173935    4.950542    2.923382    0.000000    0.000000   -0.088722
    6.800000    2.300822    4.410919    2.456808    0.000000    0.000000   -0.372664
    6.900000    2.958319    5.879131    2.657422    0.000000    0.000000   -0.596740
    7.000000    2.967421    4.901337    2.579854    0.000000    0.000000   -0.276723
    7.100000    3.084979    5.017129    2.545400    0.000000    0.000000   -0.157538
    7.200000    2.897972    4.854281    2.570618    0.000000    0.000000   -0.403307
    7.300000    2.850012    5.142822    2.789913    0.000000    0.000000   -0.297054
    7.400000    2.675139    4.897686    2.515853    0.000000    0.000000   -0.340668
    7.500000    2.560201    5.778153    2.766094    0.000000    0.000000   -0.587375
    7.600000    2.477002    6.947756    2.594063    0.000000    0.000000   -0.470072
    7.700000    2.853622    4.585555    2.555689    0.000000    0.000000   -0.752892
    7.800000    3.787030    5.795630    3.550342    0.000000    0.000000   -0.529098
    7.900000    4.057569    4.812505    3.996129    0.000000    0.000000    0.496569
    8.000000    4.143318    5.330925    3.734503    0.000000    0.000000    0.194929
    8.100000    4.070654    4.675085    4.175979    0.000000    0.000000   -0.150860
    8.200000    4.924061    4.855805    4.082230    0.000000    0.000000   -0.373577
    8.300000    4.594286    4.566903    3.997531    0.000000    0.000000   -0.390092
    8.400000    3.948489    4.555753    3.538530    0.000000    0.000000   -0.140204
    8.500000    3.573006    3.839303    4.078620    0.000000    0.000000   -0.107123
    8.600000    2.999914    3.757211    4.241352    0.000000    0.000000   -0.334049
    8.700000    2.695191    3.128076    2.746554    0.000000    0.000000   -0.531244
    8.800000    2.854737    3.704187    2.797481    0.000000    0.000000   -0.554399
    8.900000    3.103179    2.834895    2.796021    0.000000    0.000000   -0.058531
    9.000000    2.582707    2.641904    2.754841    0.000000    0.000000   -0.224010
    9.100000    3.499691    2.520708    4.537623    0.000000    0.000000    0.512905
    9.200000    3.463301    2.331700    4.161163    0.000000    0.000000   -0.029582
    9.300000    3.617760    2.685875    2.930699    0.000000    0.000000    0.484424
    9.400000    3.096098    2.294283    1.865711    0.000000    0.000000    0.129472
    9.500000    1.967669    2.112742    1.955304    0.000000    0.000000    0.156633
    9.600000    2.053458    2.219099    2.007333    0.000000    0.000000   -0.030784
    9.700000    1.745707    1.660670    1.585590    0.000000    0.000000   -0.183439
    9.800000    1.615579    1.705293    1.562174    0.000000    0.000000   -0.230438
    9.900000    1.510043    1.676915    1.460605    0.000000    0.000000   -0.137997
   10.000000    1.480959    1.900826    1.506706    0.000000    0.000000   -0.223734
   10.100000    1.272070    1.477718    1.219281    0.000000    0.000000   -0.033206
   10.200000    1.382220    1.870226    1.451448    0.000000    0.000000   -0.196024
   10.300000    1.187317    1.698219    1.234297    0.000000    0.000000   -0.021962
   10.400000    1.423654    1.554320    1.441287    0.000000    0.000000   -0.006425
   10.500000    1.372665    1.409218    1.193239    0.000000    0.000000   -0.041659
   10.600000    1.353421    1.542225    1.101772    0.000000    0.000000    0.011128
   10.700000    1.305268    1.262899    1.083462    0.000000    0.000000    0.003193
   10.800000    1.296771    1.055060    1.266814    0.000000    0.000000    0.082511
   10.900000    1.152769    1.138349    1.232198    0.000000    0.000000   -0.085190
   11.000000    1.069842    1.089740    1.105625    0.000000    0.000000   -0.080559
   11.100000    1.046457    1.100381    1.161632    0.000000    0.000000   -0.042406
   11.200000    1.116647    1.015235    1.268259    0.000000    0.000000   -0.020691
   11.300000    1.095252    0.966167    1.228252    0.000000    0.000000   -0.002256
   11.400000    1.129496    1.035429    1.145028    0.000000    0.000000   -0.054553
   11.500000    1.276146    1.167631    1.277489    0.000000    0.000000   -0.081530
   11.600000    1.276359    1.097378    1.244925    0.000000    0.000000   -0.004189
   11.700000    1.281138    1.070460    1.100226    0.000000    0.000000    0.014945
   11.800000    1.528975    1.119069    1.289355    0.000000    0.000000    0.027848
   12.000000    1.187716    1.044929    1.088333    0.000000    0.000000    0.024836
   12.500000    1.177597    1.059189    1.267287    0.000000    0.000000   -0.019092
   13.000000    1.348105    1.120476    1.440497    0.000000    0.000000    0.049515
   13.500000    1.060212    1.060198    1.038922    0.000000    0.000000   -0.011546
   14.000000    1.120086    0.967882    1.202552    0.000000    0.000000    0.040074
   14.500000    1.175755    1.114750    1.239323    0.000000    0.000000    0.043191
   15.000000    1.066702    0.912655    1.119901    0.000000    0.000000    0.052721
   15.500000    1.003587    0.851620    1.123081    0.000000    0.000000    0.030801
   16.000000    0.937551    0.864638    0.928483    0.000000    0.000000    0.002939
   16.500000    1.050975    0.790061    0.940068    0.000000    0.000000    0.046284
   17.000000    1.234487    0.958221    1.089599    0.000000    0.000000    0.054283
   17.500000    1.091368    0.963936    0.985529    0.000000    0.000000    0.047366
   18.000000    1.066041    0.981071    1.016565    0.000000    0.000000    0.039924
   18.500000    1.125536    0.956268    1.148511    0.000000    0.000000    0.085584
   19.000000    1.112583    1.231589    1.251276    0.000000    0.000000    0.208684
   19.500000    1.062998    1.156009    1.205825    0.000000    0.000000    0.154742
   20.000000    1.113270    0.996303    1.299726    0.000000    0.000000    0.155220
   20.500000    1.285357    1.180652    1.333574    0.000000    0.000000    0.082702
   21.000000    1.814798    1.271168    1.811295    0.000000    0.000000    0.257889
   21.500000    1.168200    1.154638    1.310472    0.000000    0.000000    0.055261
   22.000000    1.598339    1.262500    1.460891    0.000000    0.000000    0.199301
   22.500000    1.386402    1.227070    1.309784    0.000000    0.000000   -0.109377
   23.000000    1.264845    1.039876    1.292225    0.000000    0.000000    0.022422
```

Every transition under 30 eV was moved up by the 1.187 eV that brings the gap to HSE06's, with its dipole kept, and ε₁ was found again. That takes the mean static permittivity from 4.61 to 4.02, with principal values from 3.43 to 4.51.

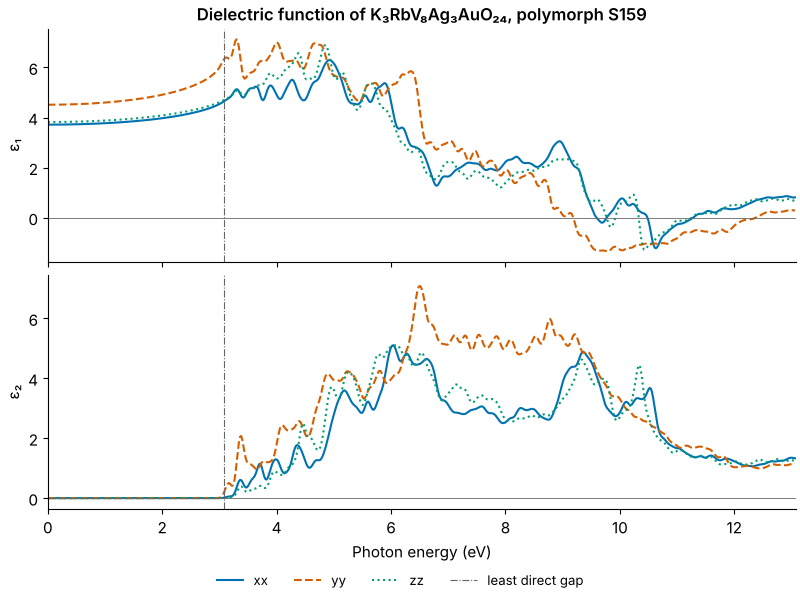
The real (top) and imaginary (bottom) diagonal parts of the dielectric tensor from independent transitions in r²SCAN+rVV10, moved up by 1.19 eV to HSE06's gap, smoothed by 0.05 eV.

The table gives the tensor that results, in the axes above, each value as a mean over 0.02 eV. The complex index is n + ik = √ε, the absorption coefficient is α = 4πk/λ, and the reflectance face on is |(√ε − 1)/(√ε + 1)|². In the table n, k and α are those of the mean of the tensor's diagonal, and R is the mean over its three principal polarisations.

| Energy (eV) | ε₁ xx | ε₁ yy | ε₁ zz | ε₁ xz | ε₂ xx | ε₂ yy | ε₂ zz | ε₂ xz | n | k | α (1/µm) | R (%) |
| --- | --- | --- | --- | --- | --- | --- | --- | --- | --- | --- | --- | --- |
| 0.0 | 3.71 | 4.51 | 3.82 | -0.33 | 0.00 | 0.00 | 0.00 | 0.00 | 2.004 | 0.000 | 0.00 | 11.1 |
| 0.5 | 3.73 | 4.53 | 3.83 | -0.34 | 0.00 | 0.00 | 0.00 | 0.00 | 2.008 | 0.000 | 0.00 | 11.2 |
| 1.0 | 3.77 | 4.60 | 3.88 | -0.35 | 0.00 | 0.00 | 0.00 | 0.00 | 2.020 | 0.000 | 0.00 | 11.4 |
| 1.5 | 3.85 | 4.72 | 3.96 | -0.36 | 0.00 | 0.00 | 0.00 | 0.00 | 2.043 | 0.000 | 0.00 | 11.7 |
| 2.0 | 3.97 | 4.91 | 4.08 | -0.39 | 0.00 | 0.00 | 0.00 | 0.00 | 2.079 | 0.000 | 0.00 | 12.2 |
| 2.1 | 4.00 | 4.96 | 4.12 | -0.39 | 0.00 | 0.00 | 0.00 | 0.00 | 2.088 | 0.000 | 0.00 | 12.3 |
| 2.2 | 4.04 | 5.02 | 4.15 | -0.40 | 0.00 | 0.00 | 0.00 | 0.00 | 2.098 | 0.000 | 0.00 | 12.5 |
| 2.3 | 4.08 | 5.08 | 4.19 | -0.41 | 0.00 | 0.00 | 0.00 | 0.00 | 2.109 | 0.000 | 0.00 | 12.7 |
| 2.4 | 4.12 | 5.15 | 4.23 | -0.42 | 0.00 | 0.00 | 0.00 | 0.00 | 2.121 | 0.000 | 0.00 | 12.8 |
| 2.5 | 4.17 | 5.23 | 4.28 | -0.43 | 0.00 | 0.00 | 0.00 | 0.00 | 2.135 | 0.000 | 0.00 | 13.0 |
| 2.6 | 4.22 | 5.32 | 4.33 | -0.45 | 0.00 | 0.00 | 0.00 | 0.00 | 2.150 | 0.000 | 0.00 | 13.2 |
| 2.7 | 4.28 | 5.43 | 4.38 | -0.46 | 0.00 | 0.00 | 0.00 | 0.00 | 2.168 | 0.000 | 0.00 | 13.5 |
| 2.8 | 4.35 | 5.56 | 4.45 | -0.48 | 0.00 | 0.00 | 0.00 | 0.00 | 2.188 | 0.000 | 0.00 | 13.8 |
| 2.9 | 4.43 | 5.73 | 4.52 | -0.51 | 0.00 | 0.00 | 0.00 | 0.00 | 2.212 | 0.000 | 0.00 | 14.1 |
| 3.0 | 4.53 | 5.97 | 4.61 | -0.54 | 0.00 | 0.00 | 0.00 | 0.00 | 2.244 | 0.000 | 0.00 | 14.6 |
| 3.1 | 4.68 | 6.53 | 4.72 | -0.59 | 0.01 | 0.16 | 0.00 | 0.00 | 2.305 | 0.012 | 0.39 | 15.4 |
| 3.2 | 4.76 | 5.88 | 4.81 | -0.66 | 0.07 | 0.39 | 0.03 | 0.00 | 2.269 | 0.036 | 1.17 | 15.0 |
| 3.3 | 5.44 | 8.05 | 5.20 | -1.00 | 0.11 | 0.78 | 0.06 | -0.08 | 2.497 | 0.064 | 2.14 | 18.0 |
| 3.4 | 4.51 | 4.63 | 4.68 | -0.38 | 0.84 | 3.09 | 0.65 | -0.58 | 2.175 | 0.351 | 12.10 | 15.3 |
| 3.5 | 5.20 | 5.72 | 5.10 | -0.74 | 0.23 | 1.46 | 0.13 | -0.13 | 2.314 | 0.131 | 4.66 | 15.9 |
| 3.6 | 5.05 | 5.94 | 5.13 | -0.60 | 0.92 | 1.51 | 0.48 | -0.59 | 2.328 | 0.208 | 7.61 | 16.3 |
| 3.7 | 5.26 | 6.59 | 5.39 | -0.66 | 2.15 | 1.10 | 0.62 | -1.08 | 2.411 | 0.268 | 10.04 | 17.8 |
| 3.8 | 4.85 | 6.29 | 5.37 | -0.36 | 0.45 | 1.18 | 0.30 | -0.29 | 2.350 | 0.137 | 5.28 | 16.3 |
| 3.9 | 5.54 | 6.52 | 5.98 | -0.77 | 1.22 | 1.46 | 0.92 | -0.88 | 2.464 | 0.244 | 9.64 | 18.3 |
| 4.0 | 5.00 | 7.35 | 5.47 | -0.04 | 1.66 | 1.69 | 0.85 | -0.71 | 2.454 | 0.285 | 11.54 | 18.3 |
| 4.1 | 4.64 | 6.43 | 5.50 | 0.03 | 0.61 | 2.53 | 0.66 | -0.20 | 2.365 | 0.268 | 11.12 | 17.0 |
| 4.2 | 5.19 | 6.63 | 6.10 | -0.15 | 1.03 | 2.12 | 1.10 | -0.44 | 2.462 | 0.288 | 12.27 | 18.4 |
| 4.3 | 5.57 | 6.28 | 6.31 | -0.05 | 2.13 | 2.20 | 1.12 | 0.14 | 2.487 | 0.365 | 15.90 | 19.2 |
| 4.4 | 4.65 | 5.98 | 7.17 | -0.46 | 1.66 | 2.77 | 1.42 | 0.02 | 2.467 | 0.395 | 17.62 | 19.0 |
| 4.5 | 4.51 | 5.84 | 4.81 | 0.08 | 1.16 | 1.98 | 2.08 | -0.42 | 2.280 | 0.382 | 17.43 | 16.4 |
| 4.6 | 5.26 | 6.69 | 5.33 | -0.27 | 0.91 | 2.19 | 2.43 | -0.22 | 2.429 | 0.379 | 17.68 | 18.4 |
| 4.7 | 5.32 | 6.58 | 5.60 | 0.11 | 1.43 | 2.96 | 1.47 | -0.32 | 2.448 | 0.399 | 19.00 | 18.7 |
| 4.8 | 5.97 | 7.12 | 6.83 | 0.03 | 1.34 | 3.84 | 1.76 | -0.02 | 2.614 | 0.442 | 21.52 | 21.2 |
| 4.9 | 6.44 | 5.83 | 7.17 | 0.36 | 1.82 | 4.11 | 2.97 | 0.87 | 2.609 | 0.569 | 28.25 | 22.1 |
| 5.0 | 6.07 | 5.67 | 5.42 | -0.67 | 2.63 | 3.59 | 3.56 | 0.22 | 2.480 | 0.657 | 33.30 | 21.1 |
| 5.1 | 5.42 | 5.41 | 5.65 | -0.75 | 3.22 | 3.84 | 2.94 | 0.17 | 2.441 | 0.683 | 35.30 | 20.8 |
| 5.2 | 4.89 | 5.80 | 5.59 | -0.84 | 3.87 | 4.57 | 4.50 | 0.46 | 2.486 | 0.867 | 45.70 | 23.1 |
| 5.3 | 4.38 | 5.31 | 4.59 | -1.32 | 3.40 | 4.42 | 4.29 | 0.69 | 2.345 | 0.861 | 46.26 | 22.0 |
| 5.4 | 4.50 | 4.67 | 4.12 | -1.83 | 2.96 | 3.65 | 3.69 | 0.53 | 2.240 | 0.767 | 41.96 | 20.2 |
| 5.5 | 4.58 | 4.41 | 4.71 | -1.91 | 2.60 | 2.94 | 2.90 | -0.24 | 2.228 | 0.631 | 35.19 | 17.7 |
| 5.6 | 4.42 | 5.39 | 5.38 | -1.61 | 3.81 | 3.73 | 3.87 | -0.66 | 2.387 | 0.797 | 45.23 | 21.1 |
| 5.7 | 4.92 | 5.46 | 5.79 | -1.49 | 2.70 | 3.73 | 4.17 | -0.98 | 2.433 | 0.726 | 41.95 | 20.5 |
| 5.8 | 5.20 | 5.20 | 4.32 | -1.16 | 3.65 | 4.53 | 5.01 | -1.30 | 2.397 | 0.917 | 53.93 | 22.3 |
| 5.9 | 5.63 | 4.92 | 4.52 | -1.25 | 4.26 | 3.28 | 4.80 | -1.80 | 2.400 | 0.858 | 51.28 | 21.4 |
| 6.0 | 4.56 | 5.23 | 3.76 | -0.43 | 5.37 | 3.78 | 5.05 | -1.52 | 2.351 | 1.006 | 61.20 | 23.1 |
| 6.1 | 3.14 | 5.00 | 3.55 | -0.50 | 4.87 | 4.41 | 5.21 | -1.01 | 2.247 | 1.074 | 66.43 | 23.3 |
| 6.2 | 3.89 | 6.11 | 2.95 | -0.97 | 4.39 | 4.51 | 4.37 | -1.15 | 2.291 | 0.965 | 60.64 | 22.2 |
| 6.3 | 3.11 | 6.14 | 2.56 | -0.52 | 5.16 | 4.74 | 5.07 | -1.98 | 2.268 | 1.100 | 70.25 | 23.8 |
| 6.4 | 2.93 | 5.63 | 2.65 | 0.06 | 4.65 | 5.80 | 4.31 | -1.87 | 2.227 | 1.105 | 71.70 | 23.2 |
| 6.5 | 2.72 | 3.59 | 2.85 | 0.44 | 4.46 | 6.89 | 5.00 | -1.76 | 2.157 | 1.264 | 83.30 | 25.0 |
| 6.6 | 2.54 | 2.38 | 1.72 | -0.06 | 4.94 | 6.45 | 4.65 | -1.11 | 2.000 | 1.337 | 89.45 | 25.5 |
| 6.7 | 1.88 | 3.56 | 1.71 | 0.28 | 4.46 | 5.76 | 4.05 | -1.07 | 1.962 | 1.212 | 82.33 | 23.3 |
| 6.8 | 0.90 | 2.60 | 1.30 | 0.68 | 3.54 | 5.17 | 3.63 | -1.12 | 1.734 | 1.186 | 81.75 | 22.0 |
| 6.9 | 1.78 | 3.05 | 2.20 | 0.70 | 3.08 | 4.97 | 2.88 | -0.57 | 1.827 | 0.997 | 69.75 | 19.0 |
| 7.0 | 1.61 | 3.15 | 2.23 | 0.15 | 3.10 | 5.02 | 3.55 | -0.44 | 1.852 | 1.050 | 74.49 | 19.6 |
| 7.1 | 1.85 | 3.27 | 2.40 | 0.09 | 2.69 | 5.53 | 3.70 | -0.82 | 1.898 | 1.047 | 75.31 | 19.5 |
| 7.2 | 1.93 | 2.62 | 1.65 | 0.38 | 2.77 | 4.75 | 3.52 | -0.95 | 1.773 | 1.038 | 75.76 | 19.0 |
| 7.3 | 2.06 | 2.61 | 1.64 | 0.48 | 2.80 | 5.88 | 3.98 | -1.04 | 1.846 | 1.142 | 84.48 | 21.1 |
| 7.4 | 2.08 | 2.31 | 1.73 | 0.55 | 3.07 | 4.79 | 3.26 | -0.85 | 1.771 | 1.046 | 78.45 | 19.3 |
| 7.5 | 2.14 | 2.70 | 1.83 | 0.67 | 2.94 | 5.38 | 3.39 | -0.76 | 1.832 | 1.065 | 80.98 | 20.1 |
| 7.6 | 2.11 | 2.06 | 1.72 | 0.21 | 3.33 | 5.01 | 3.55 | -0.62 | 1.787 | 1.109 | 85.43 | 20.4 |
| 7.7 | 1.96 | 2.44 | 1.72 | 0.75 | 2.71 | 4.93 | 3.13 | -0.63 | 1.756 | 1.022 | 79.74 | 19.0 |
| 7.8 | 1.81 | 2.30 | 1.33 | 0.64 | 2.85 | 5.37 | 3.19 | -0.12 | 1.736 | 1.095 | 86.60 | 20.1 |
| 7.9 | 1.91 | 1.50 | 1.09 | 0.23 | 2.23 | 5.07 | 2.95 | -0.16 | 1.617 | 1.056 | 84.58 | 18.5 |
| 8.0 | 2.29 | 2.37 | 1.59 | 0.16 | 2.44 | 5.15 | 2.64 | -0.42 | 1.744 | 0.978 | 79.28 | 17.4 |
| 8.1 | 2.20 | 1.62 | 1.64 | 0.35 | 2.81 | 5.70 | 2.68 | -0.57 | 1.728 | 1.079 | 88.61 | 19.2 |
| 8.2 | 2.64 | 1.37 | 1.94 | 0.41 | 2.98 | 4.51 | 2.68 | -0.39 | 1.719 | 0.986 | 81.94 | 18.1 |
| 8.3 | 2.05 | 1.60 | 1.80 | 0.25 | 2.96 | 5.04 | 2.52 | -0.16 | 1.698 | 1.033 | 86.87 | 18.3 |
| 8.4 | 2.23 | 2.02 | 1.98 | 0.25 | 2.82 | 4.83 | 2.58 | -0.44 | 1.742 | 0.980 | 83.40 | 17.6 |
| 8.5 | 2.15 | 1.97 | 1.77 | 0.23 | 3.13 | 5.44 | 2.84 | -0.31 | 1.766 | 1.077 | 92.77 | 19.4 |
| 8.6 | 2.04 | 0.97 | 2.07 | 0.13 | 2.72 | 4.91 | 2.70 | -0.46 | 1.662 | 1.035 | 90.26 | 18.5 |
| 8.7 | 2.27 | 1.46 | 2.00 | 0.19 | 2.59 | 5.30 | 2.75 | -0.63 | 1.723 | 1.029 | 90.73 | 18.4 |
| 8.8 | 2.66 | 0.41 | 2.23 | 0.12 | 2.52 | 6.81 | 2.69 | -0.62 | 1.752 | 1.143 | 101.96 | 20.8 |
| 8.9 | 2.88 | 0.88 | 2.20 | 0.80 | 3.00 | 5.36 | 2.87 | -0.77 | 1.764 | 1.062 | 95.76 | 20.6 |
| 9.0 | 3.05 | -0.10 | 2.20 | 0.90 | 3.82 | 5.16 | 3.36 | -0.34 | 1.757 | 1.171 | 106.79 | 23.4 |
| 9.1 | 2.74 | 0.11 | 2.41 | 0.30 | 4.23 | 4.77 | 3.67 | -0.05 | 1.779 | 1.188 | 109.57 | 23.2 |
| 9.2 | 1.95 | 0.00 | 2.19 | 0.12 | 4.34 | 6.13 | 4.06 | -0.16 | 1.792 | 1.352 | 126.05 | 25.7 |
| 9.3 | 2.18 | -0.90 | 2.04 | 0.39 | 4.75 | 5.07 | 4.78 | 0.13 | 1.746 | 1.393 | 131.31 | 27.8 |
| 9.4 | 0.82 | -0.60 | 0.96 | 0.36 | 4.62 | 4.74 | 4.22 | -0.26 | 1.570 | 1.440 | 137.21 | 28.0 |
| 9.5 | 0.52 | -1.24 | 0.42 | 0.52 | 4.51 | 4.75 | 3.70 | -0.36 | 1.453 | 1.487 | 143.21 | 29.5 |
| 9.6 | -0.02 | -1.43 | 0.87 | 0.54 | 3.79 | 4.17 | 3.60 | -0.13 | 1.355 | 1.423 | 138.46 | 29.1 |
| 9.7 | -0.54 | -1.28 | 0.31 | 0.02 | 3.27 | 3.75 | 3.88 | -0.28 | 1.258 | 1.444 | 142.01 | 30.4 |
| 9.8 | 0.11 | -1.48 | -0.49 | 0.31 | 3.02 | 3.73 | 4.03 | -0.47 | 1.230 | 1.462 | 145.18 | 30.6 |
| 9.9 | 0.31 | -0.97 | -0.30 | 0.42 | 2.65 | 3.48 | 2.56 | -0.58 | 1.139 | 1.272 | 127.61 | 25.8 |
| 10.0 | 0.70 | -1.34 | 0.61 | 0.85 | 2.79 | 3.34 | 2.76 | -0.46 | 1.215 | 1.219 | 123.59 | 25.3 |
| 10.1 | 0.74 | -1.23 | 0.61 | 0.78 | 3.57 | 2.80 | 2.98 | 0.08 | 1.257 | 1.241 | 127.04 | 26.7 |
| 10.2 | 0.70 | -1.22 | 1.06 | 0.77 | 2.82 | 2.74 | 3.02 | -0.26 | 1.233 | 1.160 | 119.88 | 24.8 |
| 10.3 | 0.35 | -0.85 | 1.22 | 1.02 | 3.41 | 2.71 | 4.10 | 0.48 | 1.352 | 1.260 | 131.53 | 27.1 |
| 10.4 | 0.28 | -0.94 | -1.75 | 0.39 | 3.16 | 2.38 | 3.40 | -0.09 | 1.068 | 1.395 | 147.01 | 32.1 |
| 10.5 | 0.36 | -1.10 | -0.95 | 0.49 | 3.58 | 2.60 | 2.62 | 0.19 | 1.101 | 1.332 | 141.74 | 30.9 |
| 10.6 | -1.46 | -0.92 | -0.88 | 0.15 | 3.04 | 2.41 | 2.09 | 0.22 | 0.909 | 1.384 | 148.67 | 34.5 |
| 10.7 | -0.93 | -1.02 | -0.75 | -0.05 | 1.96 | 2.15 | 1.89 | 0.03 | 0.804 | 1.244 | 134.88 | 33.0 |
| 10.8 | -0.76 | -0.99 | -0.70 | 0.01 | 2.00 | 2.16 | 1.89 | -0.10 | 0.824 | 1.223 | 133.92 | 31.6 |
| 10.9 | -0.39 | -0.85 | -0.41 | 0.12 | 1.83 | 1.73 | 1.59 | -0.18 | 0.790 | 1.084 | 119.81 | 27.8 |
| 11.0 | -0.17 | -0.92 | 0.02 | 0.12 | 1.62 | 1.61 | 1.62 | -0.21 | 0.805 | 1.002 | 111.70 | 24.8 |
| 11.1 | -0.23 | -0.64 | -0.13 | 0.25 | 1.51 | 1.56 | 1.47 | -0.16 | 0.780 | 0.969 | 109.03 | 24.0 |
| 11.2 | -0.11 | -0.72 | -0.12 | 0.31 | 1.39 | 1.73 | 1.38 | -0.15 | 0.781 | 0.962 | 109.22 | 23.5 |
| 11.3 | 0.02 | -0.45 | 0.11 | 0.25 | 1.35 | 1.70 | 1.35 | -0.14 | 0.825 | 0.888 | 101.72 | 19.8 |
| 11.4 | 0.22 | -0.48 | 0.22 | 0.35 | 1.51 | 1.80 | 1.55 | -0.12 | 0.897 | 0.904 | 104.42 | 19.2 |
| 11.5 | 0.28 | -0.57 | 0.21 | 0.33 | 1.22 | 1.61 | 1.26 | -0.02 | 0.817 | 0.833 | 97.11 | 18.9 |
| 11.6 | 0.23 | -0.62 | 0.17 | 0.28 | 1.50 | 1.69 | 1.50 | -0.02 | 0.864 | 0.906 | 106.48 | 20.2 |
| 11.7 | 0.16 | -0.64 | 0.13 | 0.30 | 1.29 | 1.30 | 1.14 | -0.04 | 0.752 | 0.827 | 98.02 | 20.7 |
| 11.8 | 0.39 | -0.42 | 0.40 | 0.28 | 1.26 | 1.48 | 1.08 | 0.00 | 0.837 | 0.762 | 91.13 | 16.2 |
| 11.9 | 0.35 | -0.63 | 0.45 | 0.23 | 1.31 | 1.16 | 1.16 | 0.01 | 0.796 | 0.760 | 91.62 | 18.5 |
| 12.0 | 0.33 | -0.33 | 0.52 | 0.22 | 1.22 | 1.02 | 1.23 | 0.07 | 0.820 | 0.705 | 85.74 | 16.1 |
| 12.1 | 0.37 | -0.19 | 0.42 | 0.14 | 1.14 | 1.06 | 1.20 | -0.04 | 0.822 | 0.688 | 84.43 | 14.4 |
| 12.2 | 0.51 | -0.08 | 0.61 | 0.22 | 1.08 | 1.08 | 1.09 | -0.07 | 0.860 | 0.629 | 77.75 | 12.1 |
| 12.3 | 0.61 | -0.08 | 0.66 | 0.22 | 1.10 | 1.11 | 1.17 | -0.04 | 0.891 | 0.630 | 78.58 | 11.8 |
| 12.4 | 0.74 | 0.02 | 0.79 | 0.24 | 1.13 | 1.03 | 1.28 | -0.02 | 0.942 | 0.607 | 76.32 | 10.7 |
| 12.5 | 0.75 | 0.16 | 0.59 | 0.18 | 1.10 | 1.00 | 1.19 | 0.02 | 0.924 | 0.594 | 75.26 | 9.8 |
| 12.6 | 0.86 | 0.26 | 0.70 | 0.17 | 1.24 | 1.04 | 1.21 | -0.03 | 0.979 | 0.594 | 75.81 | 9.1 |
| 12.7 | 0.73 | 0.13 | 0.77 | 0.23 | 1.22 | 1.15 | 1.30 | -0.08 | 0.971 | 0.631 | 81.19 | 10.4 |
| 12.8 | 0.80 | 0.27 | 0.67 | 0.27 | 1.30 | 1.15 | 1.30 | 0.03 | 0.988 | 0.632 | 81.96 | 10.0 |
| 12.9 | 0.89 | 0.27 | 0.79 | 0.23 | 1.29 | 1.04 | 1.14 | 0.01 | 0.994 | 0.582 | 76.08 | 8.8 |
| 13.0 | 0.77 | 0.33 | 0.68 | 0.17 | 1.43 | 1.15 | 1.30 | 0.03 | 1.003 | 0.644 | 84.80 | 9.8 |
| 13.5 | 0.83 | 0.47 | 0.92 | 0.18 | 1.24 | 1.20 | 1.28 | -0.05 | 1.045 | 0.592 | 81.01 | 8.2 |
| 14.0 | 0.77 | 0.40 | 0.78 | 0.10 | 1.37 | 1.12 | 1.29 | 0.03 | 1.016 | 0.620 | 87.90 | 9.0 |
| 14.5 | 0.71 | 0.44 | 0.70 | 0.17 | 1.06 | 1.11 | 1.04 | -0.03 | 0.962 | 0.556 | 81.73 | 7.8 |
| 15.0 | 0.80 | 0.41 | 0.84 | 0.13 | 1.11 | 1.06 | 1.14 | -0.01 | 0.995 | 0.555 | 84.34 | 7.6 |
| 15.5 | 0.83 | 0.58 | 0.76 | 0.19 | 1.06 | 0.99 | 1.08 | 0.00 | 0.998 | 0.522 | 82.08 | 6.7 |
| 16.0 | 0.84 | 0.60 | 0.90 | 0.15 | 1.11 | 0.92 | 1.06 | 0.06 | 1.017 | 0.505 | 81.94 | 6.1 |
| 16.5 | 0.80 | 0.65 | 0.81 | 0.13 | 1.01 | 0.89 | 1.03 | -0.05 | 0.997 | 0.490 | 81.99 | 5.8 |
| 17.0 | 0.86 | 0.73 | 0.77 | 0.10 | 1.00 | 0.94 | 1.00 | 0.02 | 1.011 | 0.485 | 83.54 | 5.6 |
| 17.5 | 0.85 | 0.64 | 0.86 | 0.11 | 0.91 | 0.92 | 0.90 | 0.03 | 0.997 | 0.457 | 81.14 | 5.1 |
| 18.0 | 0.84 | 0.71 | 0.82 | 0.12 | 1.01 | 0.91 | 1.00 | 0.00 | 1.011 | 0.482 | 88.00 | 5.5 |
| 18.5 | 0.93 | 0.82 | 0.89 | 0.11 | 0.93 | 0.86 | 0.93 | -0.01 | 1.036 | 0.438 | 82.12 | 4.5 |
| 19.0 | 0.95 | 1.01 | 1.11 | 0.12 | 1.04 | 0.93 | 0.97 | 0.00 | 1.105 | 0.444 | 85.41 | 4.6 |
| 19.5 | 1.00 | 0.86 | 1.04 | 0.25 | 1.04 | 1.67 | 1.06 | 0.11 | 1.129 | 0.557 | 110.09 | 7.0 |
| 20.0 | 0.87 | 0.65 | 0.98 | 0.09 | 1.11 | 1.09 | 1.13 | 0.22 | 1.054 | 0.526 | 106.69 | 6.4 |
| 20.5 | 0.79 | 0.82 | 0.82 | 0.01 | 1.04 | 1.11 | 1.02 | 0.14 | 1.035 | 0.510 | 105.87 | 5.9 |
| 21.0 | 1.01 | 0.90 | 1.12 | 0.07 | 1.12 | 1.08 | 1.10 | 0.12 | 1.119 | 0.493 | 104.83 | 5.5 |
| 21.5 | 0.91 | 0.77 | 0.96 | 0.07 | 1.42 | 1.28 | 1.41 | 0.16 | 1.119 | 0.611 | 133.24 | 8.0 |
| 22.0 | 0.69 | 0.73 | 0.65 | -0.08 | 1.75 | 1.31 | 1.73 | 0.26 | 1.102 | 0.724 | 161.44 | 10.7 |
| 22.5 | 0.25 | 0.49 | 0.54 | -0.09 | 1.31 | 1.41 | 1.50 | 0.03 | 0.974 | 0.722 | 164.55 | 12.0 |
| 23.0 | 0.47 | 0.53 | 0.45 | -0.17 | 1.39 | 1.15 | 1.57 | 0.21 | 0.983 | 0.695 | 162.12 | 10.9 |
| 23.5 | 0.28 | 0.03 | 0.30 | -0.15 | 1.26 | 1.16 | 1.30 | -0.04 | 0.854 | 0.726 | 172.98 | 14.2 |
| 24.0 | 0.25 | 0.15 | 0.21 | -0.17 | 1.31 | 1.08 | 1.34 | -0.05 | 0.856 | 0.726 | 176.55 | 14.1 |

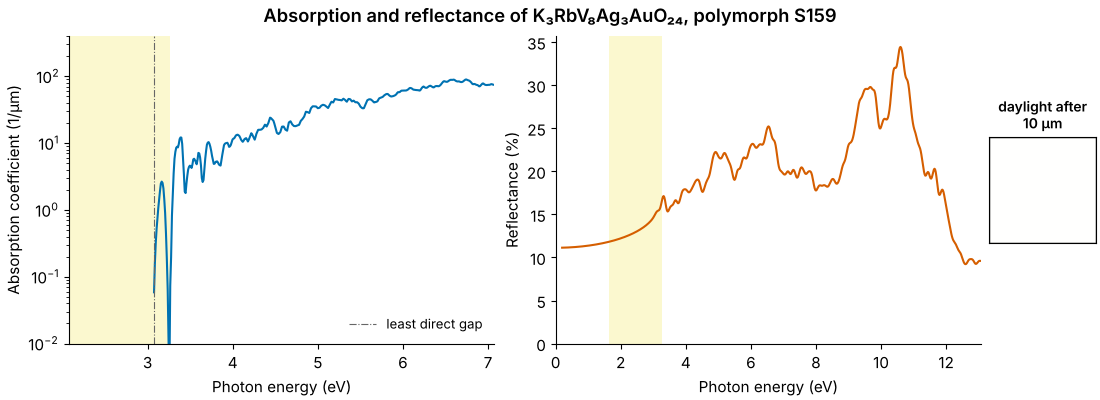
The absorption coefficient of the mean permittivity (left), and the reflectance face on as a mean over polarisations, smoothed by 0.05 eV (middle), moved up by 1.19 eV to HSE06's gap. Yellow marks the visible range. The square is the colour of daylight after 10 µm of the crystal, with no loss to reflection.

Daylight that has passed 10 µm of the crystal has the CIELAB coordinates L* 100, a* 0, b* 0, which is colourless. With no shift it has L* 35, a* 53, b* 59, which is dark red. Daylight and the eye are the CIE's standards, D65 and the observer of 1931. Excitons, which are left out, absorb below the gap, and so could colour it.

These are the most prominent peaks of the mean ε₂ between bands below 13 eV, after smoothing by 0.1 eV. The shares are those of the transitions within 0.25 eV of each, by the shells on which they start and end.

| Energy (eV) | ε₂ | Largest shares |
| --- | --- | --- |
| 5.24 | 3.82 | O p → V d 35%, Ag d → V d 30% and O p → O p 8% |
| 6.52 | 5.25 | O p → V d 40%, Ag d → V d 18% and O p → O p 11% |
| 9.32 | 4.69 | O p → V d 41%, O p → O p 16% and V d → V d 12% |

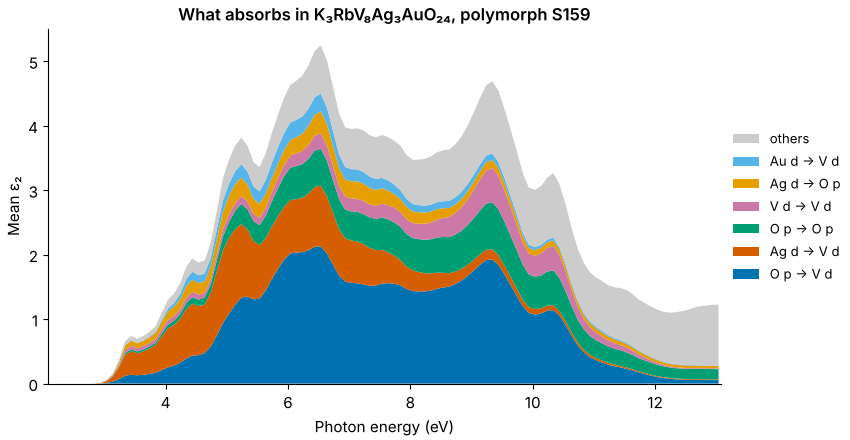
The mean ε₂, moved up by 1.19 eV to HSE06's gap, smoothed by 0.1 eV and split by the shells on which its transitions start and end. The shares are those at the coarser mesh's points, by the states' weights in the atoms' spheres.

#### Energy loss and films

A fast electron loses energy in proportion to −Im(1/ε), which peaks at a plasmon, where ε₁ passes through zero. A peak at which ε₁ stays far from zero comes from transitions between bands, and the main plasmon can lie above the range shown. Local fields, which are left out, move such peaks, and transitions above 30 eV count here only by their static part.

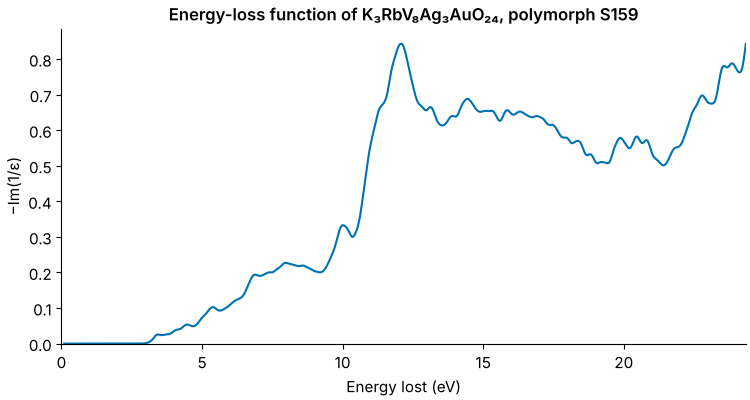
The loss function of the mean permittivity, as fast electrons would see it at small angles, moved up by 1.19 eV to HSE06's gap, smoothed by 0.1 eV.

| Peak (eV) | −Im(1/ε) | ε₁ there | ε₂ there |
| --- | --- | --- | --- |
| 12.08 | 0.84 | 0.21 | 1.16 |

A free-standing film of thickness d passes the share |(1 − r²) e^(iδ) / (1 − r² e^(2iδ))|² of the light, with r = (√ε − 1)/(√ε + 1) and δ = 2π √ε d/λ. The table gives it in %, for the mean permittivity.

| Wavelength (nm) | 50 nm | 200 nm | 1000 nm |
| --- | --- | --- | --- |
| 193 | 2.1 | 0.0 | 0.0 |
| 248 | 13.6 | 0.1 | 0.0 |
| 355 | 49.8 | 26.3 | 0.8 |
| 405 | 55.2 | 70.8 | 72.5 |
| 486 | 59.6 | 75.7 | 82.8 |
| 589 | 65.7 | 62.3 | 95.1 |
| 656 | 69.4 | 74.7 | 70.0 |
| 1064 | 84.3 | 78.6 | 84.3 |
| 1550 | 91.7 | 63.5 | 65.7 |
| 2500 | 96.6 | 71.0 | 66.3 |

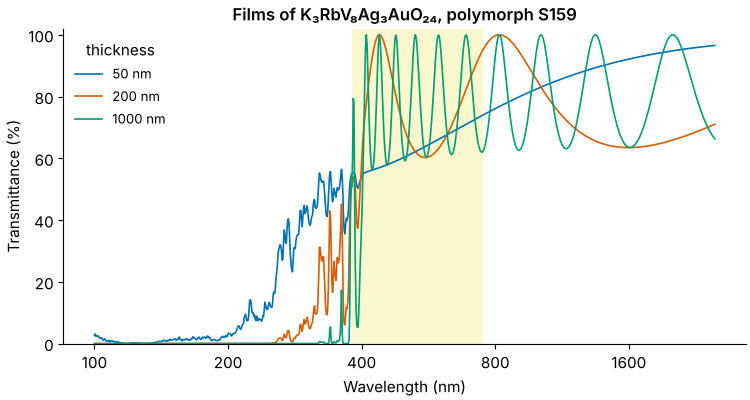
The transmittance of free-standing films of fine grains, with their interference fringes, moved up by 1.19 eV to HSE06's gap. Yellow marks the visible range.

#### Refractive index

Under the gap the principal indices are the roots of the tensor's eigenvalues, and the birefringence is the greatest less the least. The lattice's part, which lowers the index in the infrared, is left out.

| Wavelength (nm) | Least | Middle | Greatest | Mean | Birefringence |
| --- | --- | --- | --- | --- | --- |
| 486 | 1.950 | 2.166 | 2.297 | 2.138 | 0.347 |
| 589 | 1.914 | 2.112 | 2.228 | 2.084 | 0.314 |
| 656 | 1.900 | 2.093 | 2.204 | 2.066 | 0.304 |
| 1064 | 1.869 | 2.049 | 2.152 | 2.023 | 0.283 |
| 1550 | 1.860 | 2.037 | 2.137 | 2.011 | 0.277 |
| 2500 | 1.855 | 2.030 | 2.129 | 2.005 | 0.274 |
| 5000 | 1.853 | 2.027 | 2.125 | 2.002 | 0.273 |

The Abbe number is (n₅₈₉ − 1)/(n₄₈₆ − n₆₅₆) = 1.0843/0.07211 = 15. Infrared phonons and excitons, which are missing, would both lower it.

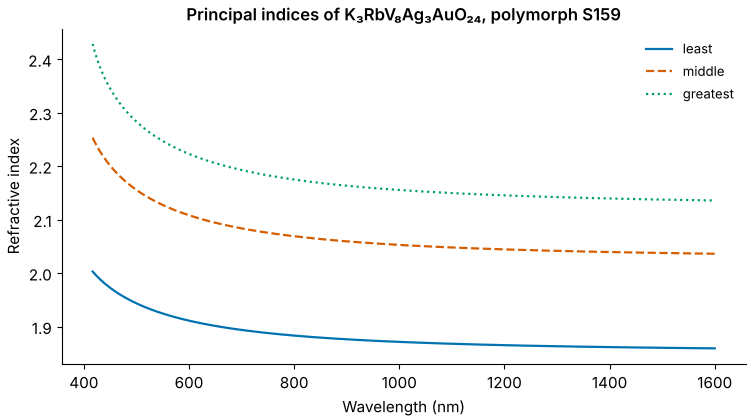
The three principal refractive indices where the crystal doesn't absorb by direct transitions, moved up by 1.19 eV to HSE06's gap. The lattice's part is left out.

Up to 2.31 eV the mean permittivity fits Sellmeier's form n² = 2.4667 + 1.5486 λ²/(λ² − 0.06338), with λ in µm, and misses by 2.5e-04 as a root mean square. From it come the group index, n − λ dn/dλ, and the dispersion of the group velocity, λ³/(2πc²) d²n/dλ². The lattice's part, which turns the dispersion negative in the infrared, is left out.

| Wavelength (nm) | Index | Group index | Dispersion (fs²/mm) |
| --- | --- | --- | --- |
| 589 | 2.088 | 2.291 | 803 |
| 656 | 2.069 | 2.221 | 637 |
| 1064 | 2.027 | 2.075 | 291 |
| 1550 | 2.014 | 2.036 | 182 |
| 2500 | 2.008 | 2.016 | 107 |

#### Excitons

The gap is indirect, so this is the exciton between the two band edges, and not the one that light makes directly. The band structure's run gave the edges' curvatures along x, y and z, as inverse masses in units of the free electron's: 0.079, 0.325, 0.058 for holes and 0.220, 0.336, 0.220 for electrons. Their means are 0.154 and 0.259, so the reduced mass is μ = 1/(0.154 + 0.259) = 2.423. With the electronic permittivity ε = 4.02, the hydrogen model binds an exciton by 13.606 eV × μ/ε² = 2045 meV, at a radius of 0.529 Å × ε/μ = 0.9 Å. That radius is under 8 Å, the least at which the model is trusted here, so the number only says that the exciton is tightly bound.

#### As a solar absorber

A film of thickness d with a mirror behind it absorbs the share 1 − exp(−2αd) of each energy in the standard spectrum AM1.5G (ASTM G173, 1000 W/m²), which gives its short-circuit current J. Its dark current is taken as the emission of a perfect absorber with its gap of 3.0482 eV, without spin–orbit coupling, at 300 K: J₀ = 2πq (kT)³ (x² + 2x + 2) exp(−x)/(h³c²) = 2.40e-45 mA/cm², with q the electron's charge and x the gap over kT. So a weak edge lowers the current, and isn't allowed to raise the open-circuit voltage, V = kT ln(J/J₀ + 1)/q. The efficiency is the greatest power on the diode's curve, J × V × the fill factor, over the sunlight's. All the sunlight above the gap would give 1.6 mA/cm² and 4.1%, which is Shockley and Queisser's limit. Defects, reflection and transport are left out.

| Thickness (nm) | J (mA/cm²) | Share of the light above the gap (%) | V (V) | Fill factor | Efficiency (%) |
| --- | --- | --- | --- | --- | --- |
| 50 | 0.43 | 27 | 2.634 | 0.945 | 1.1 |
| 100 | 0.66 | 41 | 2.645 | 0.945 | 1.7 |
| 200 | 0.89 | 56 | 2.653 | 0.946 | 2.2 |
| 500 | 1.11 | 69 | 2.659 | 0.946 | 2.8 |
| 1000 | 1.22 | 76 | 2.661 | 0.946 | 3.1 |
| 2000 | 1.29 | 80 | 2.663 | 0.946 | 3.3 |
| 5000 | 1.37 | 85 | 2.664 | 0.946 | 3.4 |

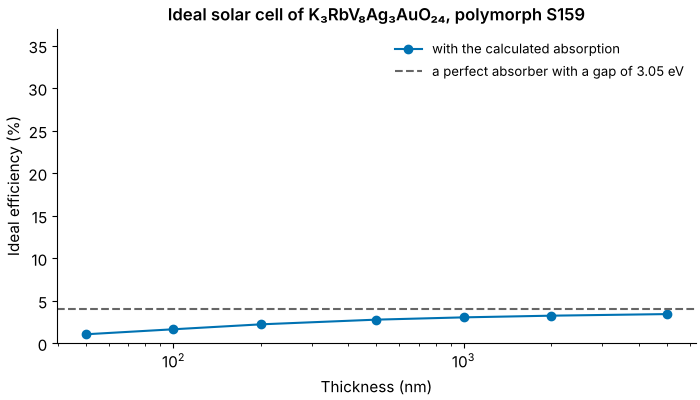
An ideal solar cell's efficiency against the film's thickness, with two passes of the light and a perfect absorber's dark current.

#### Error bars

Each value was found again from the coarser mesh's spectrum, and with the gap raised by its own error bar. Its error bar is the root of the sum of the two changes' squares. That covers the sampling of the Brillouin zone alone. The last column has each value with r²SCAN+rVV10's own gap, and so shows how much it hangs on the functional. Neither covers excitons, local fields or the lattice's motion.

|  | Finer mesh | Coarser mesh | Gap raised by its error bar | ± | With no shift |
| --- | --- | --- | --- | --- | --- |
| Mean electronic permittivity after the shift | 4.015 | 4.014 | 4.012 | 0.003 | 4.611 |
| Least principal permittivity | 3.429 | 3.428 | 3.427 | 0.003 | 3.865 |
| Greatest principal permittivity | 4.511 | 4.512 | 4.508 | 0.003 | 5.248 |
| Mean index at 589 nm | 2.0843 | 2.0843 | 2.0833 | 0.0010 | – |
| Birefringence at 589 nm without local fields | 0.3139 | 0.3152 | 0.3135 | 0.0014 | – |
| Abbe number | 15.0 | 15.0 | 15.1 | 0.1 | – |
| Energy at which absorption first reaches 1 per µm (eV) | 3.124 | 3.125 | 3.130 | 0.006 | 1.953 |
| Absorption 0.5 eV above the least direct gap (1/µm) | 4.87 | 2.52 | 4.77 | 2.36 | 3.02 |
| Absorption 1 eV above the least direct gap (1/µm) | 12.86 | 9.65 | 12.80 | 3.22 | 8.91 |
| Ideal solar efficiency of a 500 nm film (%) | 2.79 | 2.91 | 2.73 | 0.13 | 19.29 |
| Ideal solar efficiency of a 2 µm film (%) | 3.26 | 3.37 | 3.18 | 0.14 | 22.02 |
| Solar limit of a perfect absorber with the same gap (%) | 4.05 | 4.05 | 3.98 | 0.07 | 25.83 |
| Reflectance at 589 nm (%) | 12.35 | 12.35 | 12.34 | 0.01 | 18.36 |

The error bar of HSE06's gaps is the 0.0066 eV between its two meshes, and covers the mesh alone.

#### Limits

The shift rests on HSE06. Another hybrid can give another gap, which the error bars don't cover.

The exciton's radius is too small for the hydrogen model, so its binding is only a rough size.

Local fields differ between the axes, so they can change the birefringence by far more than its error bar here. A self-consistent response to a field includes them, and this spectrum doesn't.



Further known sources of error: the limited number of empty bands.

## Carrier masses of K3RbV8Ag3AuO24 (S159)

The bands are VASP's, in r²SCAN, with a Hubbard U where the polymorph has one.

The values are those of state S159, which stands for the polymorph.

### The bands

The cell, in Å, is the one relaxed in r²SCAN+rVV10, with 40 atoms. Tensors below are in its Cartesian frame, directions in square brackets are the nearest short multiples of its vectors, within 8°, and k-points are fractions of its reciprocal vectors.

```
    7.4845    -5.4700     0.0077
    7.4845     5.4700     0.0077
    1.1104    -5.4700     7.4003
```

The density was found in r²SCAN without spin–orbit coupling, in VASP, with plane waves to 500 eV on a 4×4×4 mesh. rVV10, which serves the forces, is left out.

VASP printed these iterations, with the energy, its change and the residuals:

```
       N       E                     dE             d eps       ncg     rms          rms(c)
DAV:   1    -0.510546834459E+03   -0.51055E+03   -0.10497E+01 18792   0.320E+01    0.101E+01
DAV:   2    -0.510562274686E+03   -0.15440E-01   -0.62585E+00 18702   0.385E+01    0.106E+01
DAV:   3    -0.509382178588E+03    0.11801E+01   -0.18742E+00 19395   0.237E+01    0.557E+00
DAV:   4    -0.509415856896E+03   -0.33678E-01   -0.52540E-01 19368   0.523E+00    0.250E+00
DAV:   5    -0.509413769492E+03    0.20874E-02   -0.10522E-01 19647   0.386E+00    0.816E-01
DAV:   6    -0.509409132019E+03    0.46375E-02   -0.30482E-02 19341   0.278E+00    0.423E-01
DAV:   7    -0.509407678467E+03    0.14536E-02   -0.72181E-03 19872   0.112E+00    0.199E-01
DAV:   8    -0.509407924407E+03   -0.24594E-03   -0.21395E-03 20295   0.345E-01    0.157E-01
DAV:   9    -0.509407906898E+03    0.17509E-04   -0.42642E-04 12681   0.267E-01    0.759E-02
DAV:  10    -0.509407900816E+03    0.60812E-05   -0.88367E-05  8091   0.148E-01    0.472E-02
DAV:  11    -0.509407908013E+03   -0.71969E-05   -0.57870E-05  7776   0.959E-02
   1 F= -.50940791E+03 E0= -.50940791E+03  d E =-.438847E-17
```

Transport needs the bands' slopes within a few kT of each edge, which a uniform mesh smooths over where a valley is narrow. So the levels were found on a 6×6×6 mesh. No band bends sharply enough near an edge to need a finer spacing there. The mesh has 68 distinct k-points. 13 valence and 14 conduction bands come within 1.2 eV of the edges, and BoltzTraP2 fitted each by a Fourier series that reaches 87 Å in real space. The density, the levels and the fit took 3914 s on 60 CPUs (AMD EPYC).

These are the levels in eV that VASP returned at those k-points, beginning with the nearest to either edge. V1 is the highest valence level and C1 the lowest conduction level.

| k | V3 | V2 | V1 | C1 | C2 | C3 |
| --- | --- | --- | --- | --- | --- | --- |
| (0.5, 0.5, 0) | 1.8086 | 2.1744 | 2.4182 | 4.3259 | 4.5164 | 4.5574 |
| (0, 0, 0) | 1.7999 | 2.1710 | 2.3829 | 4.2802 | 4.5237 | 4.6287 |
| (0.5, 0.5, 0.167) | 1.8054 | 2.1780 | 2.4145 | 4.3420 | 4.5356 | 4.5473 |
| (0.333, 0.333, 0) | 1.8060 | 2.1743 | 2.4099 | 4.3162 | 4.5170 | 4.5745 |
| (0.333, 0.333, 0.167) | 1.7999 | 2.1797 | 2.4070 | 4.3416 | 4.5100 | 4.5634 |
| (0.5, 0.5, 0.333) | 1.8037 | 2.1854 | 2.4062 | 4.3729 | 4.5284 | 4.5965 |
| (0.167, 0.167, 0) | 1.8017 | 2.1727 | 2.3922 | 4.2933 | 4.5201 | 4.6102 |
| (0.333, 0.333, −0.167) | 1.8129 | 2.1742 | 2.4047 | 4.3245 | 4.5608 | 4.5647 |
| (0.333, 0.5, 0) | 1.8038 | 2.1664 | 2.4043 | 4.3433 | 4.5213 | 4.5546 |
| (0.333, 0.5, −0.167) | 1.8079 | 2.1649 | 2.4036 | 4.3373 | 4.5351 | 4.5564 |
| (0.5, 0.5, 0.5) | 1.8068 | 2.1895 | 2.4017 | 4.3872 | 4.5193 | 4.6558 |
| (0, 0, 0.167) | 1.8077 | 2.1719 | 2.3780 | 4.2967 | 4.5282 | 4.6167 |
| (0, 0.167, −0.167) | 1.8040 | 2.1635 | 2.3753 | 4.2976 | 4.5417 | 4.6094 |
| (0.333, 0.5, 0.167) | 1.8004 | 2.1722 | 2.3987 | 4.3730 | 4.5274 | 4.5528 |
| (0.333, 0.333, 0.333) | 1.8050 | 2.1854 | 2.3982 | 4.3786 | 4.5384 | 4.5399 |
| (0.333, 0.5, −0.333) | 1.8062 | 2.1690 | 2.3974 | 4.3591 | 4.5344 | 4.5943 |
| (0, 0.167, 0) | 1.8009 | 2.1648 | 2.3762 | 4.3015 | 4.5249 | 4.6095 |
| (0.333, 0.333, −0.333) | 1.8143 | 2.1795 | 2.3961 | 4.3575 | 4.5447 | 4.6287 |
| (0.167, 0.167, −0.167) | 1.8136 | 2.1716 | 2.3863 | 4.3034 | 4.5593 | 4.5993 |
| (0.333, 0.333, 0.5) | 1.8126 | 2.1853 | 2.3923 | 4.3853 | 4.5311 | 4.6008 |
| (0.333, 0.5, 0.333) | 1.8053 | 2.1768 | 2.3917 | 4.3933 | 4.5169 | 4.6105 |
| (0.333, 0.5, 0.5) | 1.8065 | 2.1751 | 2.3911 | 4.3857 | 4.5191 | 4.6539 |
| (0.167, 0.333, 0) | 1.8004 | 2.1668 | 2.3910 | 4.3266 | 4.5167 | 4.5809 |
| (0.167, 0.333, −0.167) | 1.8075 | 2.1641 | 2.3895 | 4.3169 | 4.5470 | 4.5815 |
| (0.167, 0.167, 0.167) | 1.8013 | 2.1764 | 2.3887 | 4.3168 | 4.5071 | 4.5983 |
| (0.167, 0.333, 0.167) | 1.8028 | 2.1713 | 2.3851 | 4.3630 | 4.5145 | 4.5598 |
| (0.167, 0.333, −0.333) | 1.8149 | 2.1654 | 2.3821 | 4.3395 | 4.5616 | 4.6050 |
| (0.333, −0.333, −0.167) | 1.8045 | 2.1456 | 2.3802 | 4.3703 | 4.5240 | 4.5600 |
| (0.167, 0.167, 0.333) | 1.8144 | 2.1791 | 2.3789 | 4.3606 | 4.5074 | 4.5693 |
| (0.333, −0.333, 0) | 1.8014 | 2.1472 | 2.3788 | 4.3787 | 4.5181 | 4.5749 |
| (0.167, 0.333, 0.333) | 1.8129 | 2.1729 | 2.3770 | 4.3925 | 4.5284 | 4.5502 |
| (0.167, 0.167, −0.333) | 1.8259 | 2.1739 | 2.3762 | 4.3420 | 4.5711 | 4.5740 |
| (0.167, 0.5, −0.167) | 1.8036 | 2.1464 | 2.3756 | 4.3602 | 4.5354 | 4.5656 |
| (0.167, −0.167, 0.167) | 1.8024 | 2.1470 | 2.3604 | 4.3228 | 4.5529 | 4.5871 |
| (0.167, 0.333, 0.5) | 1.8177 | 2.1697 | 2.3755 | 4.3767 | 4.5391 | 4.5979 |
| (0.333, −0.333, 0.167) | 1.8011 | 2.1509 | 2.3751 | 4.3892 | 4.5148 | 4.6076 |
| (0.167, 0.5, 0) | 1.8005 | 2.1486 | 2.3750 | 4.3818 | 4.5179 | 4.5574 |
| (0, 0.167, −0.333) | 1.8160 | 2.1644 | 2.3672 | 4.3254 | 4.5557 | 4.5874 |
| (0.167, 0.5, −0.333) | 1.8046 | 2.1467 | 2.3729 | 4.3616 | 4.5352 | 4.6057 |
| (0.333, −0.333, 0.333) | 1.8039 | 2.1529 | 2.3727 | 4.3916 | 4.5138 | 4.6188 |
| (0.167, 0.167, 0.5) | 1.8272 | 2.1777 | 2.3720 | 4.3779 | 4.5281 | 4.5565 |
| (0.167, 0.5, 0.167) | 1.8031 | 2.1514 | 2.3707 | 4.4019 | 4.5124 | 4.5699 |
| (0, 0.167, 0.167) | 1.8099 | 2.1670 | 2.3689 | 4.3349 | 4.5191 | 4.5862 |
| (0.167, 0.5, 0.5) | 1.8045 | 2.1493 | 2.3687 | 4.3796 | 4.5237 | 4.6551 |
| (0.167, 0.5, 0.333) | 1.8065 | 2.1519 | 2.3673 | 4.3972 | 4.5155 | 4.6177 |
| (0, 0, 0.333) | 1.8251 | 2.1735 | 2.3669 | 4.3399 | 4.5183 | 4.5870 |
| (0, 0.333, −0.167) | 1.8025 | 2.1472 | 2.3657 | 4.3363 | 4.5506 | 4.5772 |
| (0, 0.333, 0) | 1.8023 | 2.1486 | 2.3645 | 4.3574 | 4.5317 | 4.5649 |
| (0, 0.333, −0.333) | 1.8057 | 2.1471 | 2.3622 | 4.3424 | 4.5604 | 4.5957 |
| (0.167, −0.167, 0) | 1.8046 | 2.1475 | 2.3578 | 4.3366 | 4.5550 | 4.5741 |
| (0, 0, 0.5) | 1.8350 | 2.1741 | 2.3607 | 4.3725 | 4.4989 | 4.5700 |
| (0, 0.167, 0.333) | 1.8238 | 2.1677 | 2.3597 | 4.3776 | 4.5071 | 4.5608 |
| (0, 0.5, 0) | 1.8026 | 2.1386 | 2.3596 | 4.4047 | 4.5070 | 4.5633 |
| (0, 0.333, 0.167) | 1.8078 | 2.1501 | 2.3591 | 4.3929 | 4.5156 | 4.5513 |
| (0, 0.167, 0.5) | 1.8269 | 2.1663 | 2.3588 | 4.3697 | 4.5267 | 4.5631 |
| (0.167, −0.333, 0) | 1.8022 | 2.1382 | 2.3587 | 4.3891 | 4.5206 | 4.5656 |
| (0.167, −0.333, 0.167) | 1.8032 | 2.1387 | 2.3587 | 4.3703 | 4.5382 | 4.5798 |
| (0, 0.5, 0.167) | 1.8040 | 2.1386 | 2.3585 | 4.3924 | 4.5209 | 4.5749 |
| (0.167, −0.333, 0.333) | 1.8028 | 2.1387 | 2.3580 | 4.3653 | 4.5394 | 4.5991 |
| (0.167, −0.333, 0.5) | 1.8013 | 2.1380 | 2.3572 | 4.3759 | 4.5285 | 4.6009 |
| (0, 0.5, 0.333) | 1.8032 | 2.1385 | 2.3571 | 4.3791 | 4.5282 | 4.6155 |
| (0.167, −0.333, −0.167) | 1.8045 | 2.1377 | 2.3570 | 4.4007 | 4.5094 | 4.5602 |
| (0, 0.333, 0.5) | 1.8102 | 2.1483 | 2.3569 | 4.3714 | 4.5385 | 4.5990 |
| (0, 0.5, 0.5) | 1.8007 | 2.1383 | 2.3567 | 4.3751 | 4.5281 | 4.6564 |
| (0.167, −0.333, −0.333) | 1.8042 | 2.1376 | 2.3562 | 4.3918 | 4.5164 | 4.5759 |
| (0, 0.333, 0.333) | 1.8126 | 2.1499 | 2.3549 | 4.4007 | 4.5187 | 4.5624 |
| (0.167, −0.167, 0.5) | 1.8114 | 2.1485 | 2.3516 | 4.3727 | 4.5324 | 4.5571 |
| (0.167, −0.167, −0.333) | 1.8160 | 2.1490 | 2.3481 | 4.3989 | 4.5109 | 4.5471 |

BoltzTraP2 returned 2.4182 eV for the valence band's top and 4.2802 eV for the conduction band's bottom. Their difference is a gap of 1.862 eV, against 1.858 eV in the run that relaxed the cell, which had rVV10 and other settings. A semilocal gap is too narrow, and a hybrid functional widens it by mixing in exact exchange. In separate runs in our DFT code, the dielectric-dependent hybrid of r²SCAN made this state's gap 2.002 eV wider than r²SCAN did, so for transport the two sides were moved that much further apart. That matters only for carriers that heat excites across it, and leaves the masses as they are.

A series can swing between its points, so 40 further k-points beside the edges were calculated and kept out of the fit:

| k | V1 calculated | V1 fitted | C1 calculated | C1 fitted |
| --- | --- | --- | --- | --- |
| (−0.017, −0.012, −0.012) | 2.3829 | 2.3830 | 4.2804 | 4.2804 |
| (0.017, 0.045, −0.009) | 2.3830 | 2.3830 | 4.2811 | 4.2811 |
| (0.048, −0.031, 0.032) | 2.3809 | 2.3808 | 4.2829 | 4.2831 |
| (0.127, 0.106, 0.059) | 2.3874 | 2.3874 | 4.2902 | 4.2903 |
| (−0.017, −0.012, 0.155) | 2.3784 | 2.3785 | 4.2944 | 4.2945 |
| (0.017, 0.045, 0.158) | 2.3781 | 2.3781 | 4.2999 | 4.2999 |
| (0.048, −0.031, 0.199) | 2.3765 | 2.3766 | 4.2982 | 4.2981 |
| (0.127, 0.106, 0.226) | 2.3810 | 2.3810 | 4.3201 | 4.3201 |
| (−0.017, 0.155, −0.012) | 2.3752 | 2.3752 | 4.2996 | 4.2997 |
| (0.017, 0.212, −0.009) | 2.3756 | 2.3756 | 4.3100 | 4.3096 |
| (0.048, 0.136, 0.032) | 2.3827 | 2.3827 | 4.2933 | 4.2934 |
| (0.127, 0.273, 0.059) | 2.3867 | 2.3867 | 4.3240 | 4.3239 |
| (−0.017, 0.155, −0.178) | 2.3740 | 2.3740 | 4.2982 | 4.2982 |
| (0.017, 0.212, −0.175) | 2.3747 | 2.3747 | 4.3036 | 4.3035 |
| (0.048, 0.136, −0.135) | 2.3814 | 2.3813 | 4.2906 | 4.2906 |
| (0.127, 0.273, −0.108) | 2.3878 | 2.3877 | 4.3062 | 4.3061 |
| (0.15, 0.155, −0.012) | 2.3907 | 2.3907 | 4.2911 | 4.2911 |
| (0.184, 0.212, −0.009) | 2.3952 | 2.3952 | 4.2984 | 4.2983 |
| (0.215, 0.136, 0.032) | 2.3907 | 2.3907 | 4.2969 | 4.2969 |
| (0.294, 0.273, 0.059) | 2.4047 | 2.4047 | 4.3146 | 4.3146 |
| (0.317, 0.321, −0.012) | 2.4084 | 2.4084 | 4.3141 | 4.3141 |
| (0.351, 0.378, −0.009) | 2.4122 | 2.4123 | 4.3201 | 4.3200 |
| (0.381, 0.302, 0.032) | 2.4080 | 2.4080 | 4.3197 | 4.3196 |
| (0.46, 0.439, 0.059) | 2.4170 | 2.4170 | 4.3278 | 4.3278 |
| (0.317, 0.321, 0.155) | 2.4060 | 2.4060 | 4.3381 | 4.3381 |
| (0.351, 0.378, 0.158) | 2.4091 | 2.4091 | 4.3454 | 4.3452 |
| (0.381, 0.302, 0.199) | 2.4056 | 2.4056 | 4.3434 | 4.3434 |
| (0.46, 0.439, 0.226) | 2.4116 | 2.4117 | 4.3545 | 4.3543 |
| (0.483, 0.488, −0.012) | 2.4181 | 2.4181 | 4.3259 | 4.3258 |
| (−0.483, −0.455, −0.009) | 2.4175 | 2.4176 | 4.3259 | 4.3259 |
| (−0.452, 0.469, 0.032) | 2.4155 | 2.4155 | 4.3290 | 4.3289 |
| (−0.373, −0.394, 0.059) | 2.4131 | 2.4132 | 4.3206 | 4.3206 |
| (0.483, 0.488, 0.155) | 2.4149 | 2.4149 | 4.3413 | 4.3413 |
| (−0.483, −0.455, 0.158) | 2.4134 | 2.4134 | 4.3408 | 4.3407 |
| (−0.452, 0.469, 0.199) | 2.4122 | 2.4121 | 4.3429 | 4.3428 |
| (−0.373, −0.394, 0.226) | 2.4067 | 2.4067 | 4.3390 | 4.3389 |
| (0.483, 0.488, 0.322) | 2.4066 | 2.4067 | 4.3725 | 4.3725 |
| (−0.483, −0.455, 0.325) | 2.4051 | 2.4051 | 4.3714 | 4.3714 |
| (−0.452, 0.469, 0.365) | 2.4042 | 2.4042 | 4.3730 | 4.3731 |
| (−0.373, −0.394, 0.392) | 2.3987 | 2.3987 | 4.3717 | 4.3717 |

Over all the bands, weighted by how near each level is to its edge, the root mean square miss is 0.6 meV. The series doesn't overshoot the calculated edges.

### Valleys and band edges

A valley is a minimum of a band's distance from the gap. Minima with a barrier of under 15 meV between them count as one valley, which is placed at a point of symmetry if it holds one, and its depth is that of its lowest point. These lie within 0.3 eV of their edge. Copies are those that symmetry makes, less any that are joined in that way, and more copies or bands hold more carriers at the same energy.

| Carriers | k | Depth (eV) | Copies | Bands |
| --- | --- | --- | --- | --- |
| holes | (0.5, 0.5, 0) | 0.000 | 1 | 1 |
| holes | (0.5, 0.5, 0.5) | 0.229 | 1 | 1 |
| electrons | (0, 0, 0) | 0.000 | 1 | 1 |
| electrons | (0, 0, 0.5) | 0.219 | 1 | 1 |

The highest valence band is 0.07 eV wide among the calculated points, and the lowest conduction band 0.12 eV.

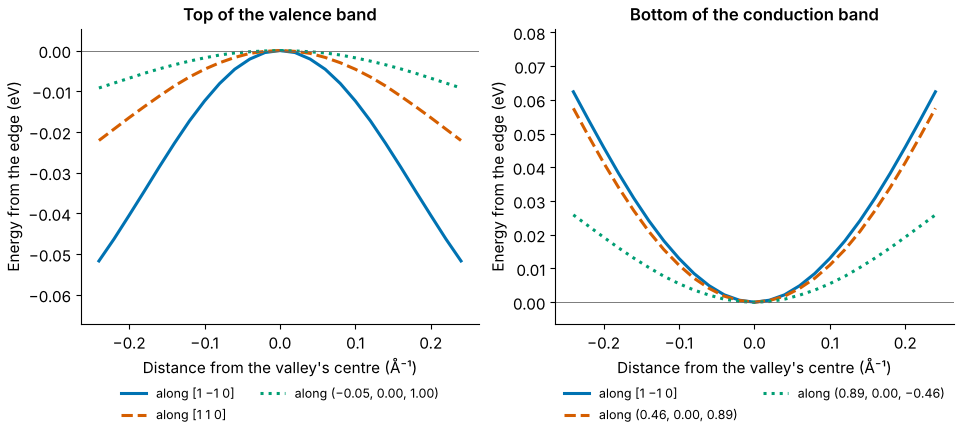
The interpolated bands of K3RbV8Ag3AuO24 (S159) near each edge, in r²SCAN, along the three principal axes of that side's conductivity. Thick lines are the band at the edge, and thin ones any of the next three that come into view. The two panels have their own scales.

The band at the holes' edge, in eV from that edge, through k = (0.5, 0.5, 0):

| Distance (Å⁻¹) | Along [1 −1 0] | Along [1 1 0] | Along (−0.05, 0.00, 1.00) |
| --- | --- | --- | --- |
| −0.24 | −0.0517 | −0.0221 | −0.0092 |
| −0.22 | −0.0463 | −0.0193 | −0.0080 |
| −0.20 | −0.0405 | −0.0165 | −0.0068 |
| −0.18 | −0.0346 | −0.0138 | −0.0056 |
| −0.16 | −0.0286 | −0.0112 | −0.0045 |
| −0.14 | −0.0228 | −0.0087 | −0.0035 |
| −0.12 | −0.0173 | −0.0065 | −0.0026 |
| −0.10 | −0.0124 | −0.0046 | −0.0018 |
| −0.08 | −0.0081 | −0.0030 | −0.0011 |
| −0.06 | −0.0046 | −0.0017 | −0.0006 |
| −0.04 | −0.0021 | −0.0007 | −0.0003 |
| −0.02 | −0.0005 | −0.0002 | −0.0001 |
| 0.00 | 0.0000 | 0.0000 | 0.0000 |
| 0.02 | −0.0005 | −0.0002 | −0.0001 |
| 0.04 | −0.0021 | −0.0007 | −0.0003 |
| 0.06 | −0.0046 | −0.0017 | −0.0006 |
| 0.08 | −0.0081 | −0.0030 | −0.0011 |
| 0.10 | −0.0124 | −0.0046 | −0.0018 |
| 0.12 | −0.0173 | −0.0065 | −0.0026 |
| 0.14 | −0.0228 | −0.0087 | −0.0035 |
| 0.16 | −0.0286 | −0.0112 | −0.0045 |
| 0.18 | −0.0346 | −0.0138 | −0.0056 |
| 0.20 | −0.0405 | −0.0165 | −0.0068 |
| 0.22 | −0.0463 | −0.0193 | −0.0080 |
| 0.24 | −0.0517 | −0.0221 | −0.0092 |

Its rise is its mean move away from the gap at ±0.04 Å⁻¹, and a parabola has m/mₑ = 3.81 eV Å² × k² over that rise. These masses are the fitted series' at this one point, and the next section's average over all the warm carriers. A rise that is smaller than the fit's miss of 0.6 meV gives only a rough one.

| Along | Rise (meV) | Mass (mₑ) |
| --- | --- | --- |
| [1 −1 0] | 2.10 | 2.9 |
| [1 1 0] | 0.70 | 8.7 |
| (−0.05, 0.00, 1.00) | 0.30 | 20 |

The band at the electrons' edge, in eV from that edge, through k = (0, 0, 0):

| Distance (Å⁻¹) | Along [1 −1 0] | Along (0.46, 0.00, 0.89) | Along (0.89, 0.00, −0.46) |
| --- | --- | --- | --- |
| −0.24 | 0.0624 | 0.0575 | 0.0259 |
| −0.22 | 0.0541 | 0.0493 | 0.0226 |
| −0.20 | 0.0460 | 0.0414 | 0.0193 |
| −0.18 | 0.0382 | 0.0340 | 0.0161 |
| −0.16 | 0.0309 | 0.0272 | 0.0131 |
| −0.14 | 0.0242 | 0.0210 | 0.0103 |
| −0.12 | 0.0182 | 0.0156 | 0.0077 |
| −0.10 | 0.0130 | 0.0110 | 0.0055 |
| −0.08 | 0.0085 | 0.0071 | 0.0036 |
| −0.06 | 0.0049 | 0.0041 | 0.0021 |
| −0.04 | 0.0022 | 0.0018 | 0.0009 |
| −0.02 | 0.0006 | 0.0005 | 0.0002 |
| 0.00 | 0.0000 | 0.0000 | 0.0000 |
| 0.02 | 0.0006 | 0.0005 | 0.0002 |
| 0.04 | 0.0022 | 0.0018 | 0.0009 |
| 0.06 | 0.0049 | 0.0041 | 0.0021 |
| 0.08 | 0.0085 | 0.0071 | 0.0036 |
| 0.10 | 0.0130 | 0.0110 | 0.0055 |
| 0.12 | 0.0182 | 0.0156 | 0.0077 |
| 0.14 | 0.0242 | 0.0210 | 0.0103 |
| 0.16 | 0.0309 | 0.0272 | 0.0131 |
| 0.18 | 0.0382 | 0.0340 | 0.0161 |
| 0.20 | 0.0460 | 0.0414 | 0.0193 |
| 0.22 | 0.0541 | 0.0493 | 0.0226 |
| 0.24 | 0.0624 | 0.0575 | 0.0259 |

Its rises and masses are found in the same way.

| Along | Rise (meV) | Mass (mₑ) |
| --- | --- | --- |
| [1 −1 0] | 2.20 | 2.8 |
| (0.46, 0.00, 0.89) | 1.80 | 3.4 |
| (0.89, 0.00, −0.46) | 0.90 | 6.8 |

### Effective masses

The mass that counts for conduction averages over every valley and band that the carriers occupy. With one time τ between collisions, σ = ne²τ/m, so the calculated σ/τ and n give the tensor 1/m without any knowledge of τ.

For holes at 300 K, BoltzTraP2 returned these densities and conductivities, with σ/τ in 10¹⁶ S/(m s):

| Fermi level into the band (eV) | Holes per cm³ | xx | xy | xz | yy | yz | zz |
| --- | --- | --- | --- | --- | --- | --- | --- |
| −0.290 | 1.02×10¹⁶ | 0.0010 | 0.0000 | 0.0000 | 0.0033 | 0.0000 | 0.0002 |
| −0.270 | 2.21×10¹⁶ | 0.0021 | 0.0000 | 0.0001 | 0.0071 | 0.0000 | 0.0005 |
| −0.250 | 4.80×10¹⁶ | 0.0046 | 0.0000 | 0.0002 | 0.0153 | 0.0000 | 0.0011 |
| −0.230 | 1.04×10¹⁷ | 0.0101 | 0.0000 | 0.0004 | 0.0332 | 0.0000 | 0.0023 |
| −0.210 | 2.26×10¹⁷ | 0.0218 | 0.0000 | 0.0009 | 0.0719 | 0.0000 | 0.0049 |
| −0.190 | 4.89×10¹⁷ | 0.0473 | 0.0000 | 0.0020 | 0.1558 | 0.0000 | 0.0107 |
| −0.170 | 1.06×10¹⁸ | 0.1025 | 0.0000 | 0.0042 | 0.3375 | 0.0000 | 0.0232 |
| −0.150 | 2.29×10¹⁸ | 0.2220 | 0.0000 | 0.0092 | 0.7308 | 0.0000 | 0.0502 |
| −0.130 | 4.97×10¹⁸ | 0.4800 | 0.0000 | 0.0198 | 1.5805 | 0.0000 | 0.1084 |
| −0.110 | 1.07×10¹⁹ | 1.0349 | 0.0001 | 0.0426 | 3.4092 | 0.0000 | 0.2337 |
| −0.090 | 2.31×10¹⁹ | 2.2176 | 0.0001 | 0.0909 | 7.3116 | 0.0000 | 0.5003 |
| −0.070 | 4.95×10¹⁹ | 4.6898 | 0.0002 | 0.1904 | 15.4930 | 0.0000 | 1.0563 |

Between those rows, the 1.0×10¹⁷ holes per cm³ of a net doping of 10¹⁷ have this σ/τ, in the same unit:

```
    0.009684     0.000000     0.000400
    0.000000     0.031871     0.000000
    0.000400     0.000000     0.002188
```

Dividing by ne²/mₑ = 0.2818, also in that unit, gives 1/m in 1/mₑ:

```
    0.03437     0.00000     0.00142
    0.00000     0.11310     0.00000
    0.00142     0.00000     0.00776
```

Its principal masses are 8.8 along [−1 1 0], 29 along [1 1 0] and over 30 along (−0.05, 0.00, 1.00). The conductivity mass of grains side by side is their harmonic mean, 19.3 mₑ. The Fermi level lies 0.231 eV from the edge, inside the gap, where one parabolic band of free electrons would hold 3.30×10¹⁵ per cm³. The density-of-states mass is therefore (1.00×10¹⁷/3.30×10¹⁵)^(2/3) = 9.72 mₑ.

With four different tenths of the k-points left out of the fit, though never the two at the edges, the conductivity mass is 19.36, 19.33, 19.35 and 19.32. Its largest change, 0.029 mₑ, is taken as the error from the sampling.

For electrons at 300 K, BoltzTraP2 returned these densities and conductivities, with σ/τ in 10¹⁶ S/(m s):

| Fermi level into the band (eV) | Electrons per cm³ | xx | xy | xz | yy | yz | zz |
| --- | --- | --- | --- | --- | --- | --- | --- |
| −0.260 | 1.26×10¹⁶ | 0.0029 | 0.0000 | 0.0016 | 0.0078 | 0.0000 | 0.0052 |
| −0.240 | 2.74×10¹⁶ | 0.0063 | 0.0000 | 0.0034 | 0.0169 | 0.0000 | 0.0112 |
| −0.220 | 5.93×10¹⁶ | 0.0137 | 0.0000 | 0.0074 | 0.0366 | 0.0000 | 0.0242 |
| −0.200 | 1.29×10¹⁷ | 0.0298 | 0.0000 | 0.0161 | 0.0794 | 0.0000 | 0.0525 |
| −0.180 | 2.79×10¹⁷ | 0.0645 | 0.0000 | 0.0349 | 0.1721 | 0.0000 | 0.1138 |
| −0.160 | 6.04×10¹⁷ | 0.1397 | 0.0000 | 0.0756 | 0.3730 | 0.0000 | 0.2467 |
| −0.140 | 1.31×10¹⁸ | 0.3025 | 0.0000 | 0.1636 | 0.8077 | 0.0000 | 0.5342 |
| −0.120 | 2.83×10¹⁸ | 0.6539 | 0.0000 | 0.3539 | 1.7470 | 0.0001 | 1.1555 |
| −0.100 | 6.12×10¹⁸ | 1.4093 | 0.0000 | 0.7633 | 3.7699 | 0.0001 | 2.4932 |
| −0.080 | 1.32×10¹⁹ | 3.0176 | 0.0000 | 1.6368 | 8.0930 | 0.0003 | 5.3516 |
| −0.060 | 2.81×10¹⁹ | 6.3733 | 0.0001 | 3.4687 | 17.1870 | 0.0005 | 11.3620 |
| −0.040 | 5.91×10¹⁹ | 13.0961 | 0.0001 | 7.1764 | 35.7148 | 0.0010 | 23.5958 |

Between those rows, the 1.0×10¹⁷ electrons per cm³ of a net doping of 10¹⁷ have this σ/τ, in the same unit:

```
    0.023135     0.000000     0.012512
    0.000000     0.061765     0.000002
    0.012512     0.000002     0.040850
```

Dividing by ne²/mₑ = 0.2818, also in that unit, gives 1/m in 1/mₑ:

```
    0.08210     0.00000     0.04440
    0.00000     0.21918     0.00001
    0.04440     0.00001     0.14496
```

Its principal masses are 4.6 along [−1 1 0], 6.0 along (0.46, 0.00, 0.89) and 17 along (0.89, 0.00, −0.46). The conductivity mass of grains side by side is their harmonic mean, 6.72 mₑ. The Fermi level lies 0.207 eV from the edge, inside the gap, where one parabolic band of free electrons would hold 8.52×10¹⁵ per cm³. The density-of-states mass is therefore (1.00×10¹⁷/8.52×10¹⁵)^(2/3) = 5.16 mₑ.

With four different tenths of the k-points left out of the fit, though never the two at the edges, the conductivity mass is 6.698, 6.689, 6.735 and 6.723. Its largest change, 0.034 mₑ, is taken as the error from the sampling. BoltzTraP2's four fits and sums, for both carriers, took 13 s on 4 CPUs (AMD EPYC).

Hotter carriers reach further from the edge, where a band is no longer a parabola and other valleys begin:

| Carriers | T (K) | Lightest | Middle | Heaviest | Conductivity mass | Density-of-states mass |
| --- | --- | --- | --- | --- | --- | --- |
| holes | 300 | 8.84 | 29.0 | over 30 | 19.3 | 9.72 |
| holes | 600 | 17.8 | over 30 | over 30 | over 30 | 7.71 |
| holes | 900 | 27.0 | over 30 | over 30 | over 30 | 6.26 |
| electrons | 300 | 4.56 | 5.95 | 16.9 | 6.72 | 5.16 |
| electrons | 600 | 8.45 | 11.2 | over 30 | 12.7 | 5.25 |
| electrons | 900 | 13.3 | 16.2 | over 30 | 19.2 | 5.04 |

### The undoped crystal

A band holds carriers as N = 2(m kT/2πħ²)^(3/2) levels at its edge would, with m the density-of-states mass above. Heat then excites nᵢ = √(N_c N_v) exp(−E_g/2kT) of each kind. The gap is 1.862 + 2.002 = 3.864 eV, with the correction from the dielectric-dependent hybrid of r²SCAN, and is kept at its value for atoms at rest. Hybrids differ in how much exact exchange they mix in, and so in the gap. In the calculation of this polymorph's optics, HSE06 widens it by 3.048 − 1.861 = 1.187 eV. That would multiply nᵢ at 300 K by exp((2.002 − 1.187) eV/2kT), which is about 7.0×10⁶, and shows how uncertain nᵢ is.

| T (K) | N_c (per cm³) | N_v (per cm³) | E_g/2kT | nᵢ (per cm³) | Fermi level above the valence top (eV) |
| --- | --- | --- | --- | --- | --- |
| 300 | 2.95×10²⁰ | 7.60×10²⁰ | 74.73 | 1.65×10⁻¹² | 1.944 |
| 600 | 8.55×10²⁰ | 1.52×10²¹ | 37.37 | 67400 | 1.947 |
| 900 | 1.47×10²¹ | 2.04×10²¹ | 24.91 | 2.64×10¹⁰ | 1.945 |

### Limits

A mass's error bar is its largest change when a tenth of the k-points is left out of the fit. That covers the sampling alone, and not the functional or the model. Spin–orbit coupling is left out of S159, though heavy elements make up much of a band edge in the run that relaxed the cell, so that side's mass is uncertain. No Boltzmann mobility is given for holes. The holes' conductivity mass is over 3 electron masses, so they would go only about an atomic spacing between collisions, and band transport doesn't describe them. No Boltzmann mobility is given for electrons. The electrons' conductivity mass is over 3 electron masses, so they would go only about an atomic spacing between collisions, and band transport doesn't describe them. Whether the crystal can be doped is a question for its defects.

## Thermoelectric transport in K3RbV8Ag3AuO24 (S159)

The bands are VASP's, in r²SCAN, with a Hubbard U where the polymorph has one.

The values are those of state S159, which stands for the polymorph. The bands, and any rates of scattering, are those of the calculation of the carriers.

### From the bands alone

The Seebeck coefficient S is the mean entropy that a carrier takes with it, over its charge. It depends on how the time between collisions changes with energy, and not on its size, so with few carriers, all of one kind, the bands nearly settle it. Rigid bands are filled to each doping. Two simple models show how much it hangs on the scattering: one time for all carriers, and a rate in proportion to the density of states, as sound waves give. σ/τ is the conductivity for each second of that one time. A mean S is tr(σS)/tr σ, in which each direction counts by its conductivity, so off-diagonal terms can put it outside the three entries shown. The second model's rate can turn the sign of S, which is that model's doing and no prediction. Where heat excites about as many carriers as the doping gives, electrons and holes cancel in S, which then hangs on the gap and on the ratio of their times.

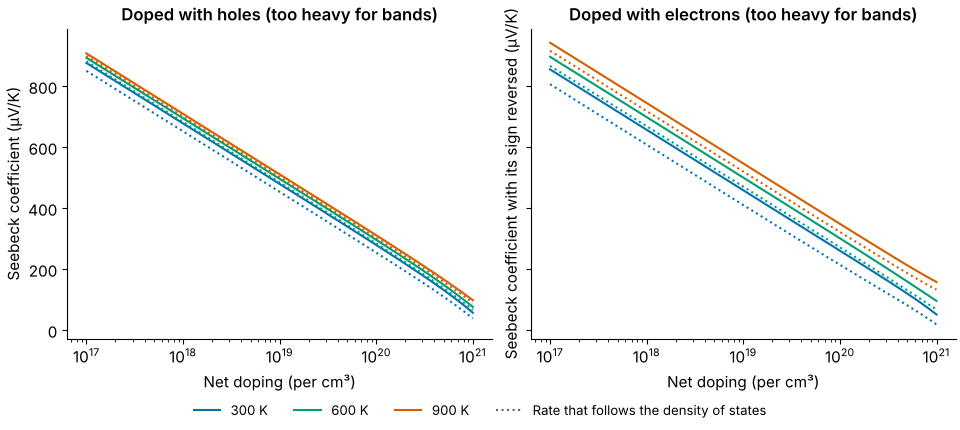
The Seebeck coefficient of K3RbV8Ag3AuO24 (S159) from its bands alone, for grains side by side. Solid lines give every carrier the same time between collisions, and dotted ones a rate of scattering in proportion to the density of states. Where the carriers are too heavy for bands, the values are only formal.

With holes, which are too heavy for band transport, so that these are formal values, BoltzTraP2's sums give the following, with S in μV/K:

| T (K) | Net doping per cm³ | Fermi level into the band (eV) | S xx | S yy | S zz | Mean S | Mean S in the second model | σ/τ (S/(m s)) |
| --- | --- | --- | --- | --- | --- | --- | --- | --- |
| 300 | 10¹⁷ | −0.231 | +871 | +879 | +868 | +877 | +851 | 1.46×10¹⁴ |
| 300 | 3×10¹⁷ | −0.203 | +776 | +785 | +773 | +782 | +756 | 4.37×10¹⁴ |
| 300 | 10¹⁸ | −0.171 | +672 | +681 | +670 | +678 | +652 | 1.46×10¹⁵ |
| 300 | 3×10¹⁸ | −0.143 | +578 | +586 | +575 | +584 | +558 | 4.37×10¹⁵ |
| 300 | 10¹⁹ | −0.112 | +474 | +482 | +471 | +480 | +454 | 1.45×10¹⁶ |
| 300 | 3×10¹⁹ | −0.083 | +379 | +387 | +376 | +385 | +359 | 4.32×10¹⁶ |
| 300 | 10²⁰ | −0.051 | +273 | +282 | +271 | +279 | +254 | 1.40×10¹⁷ |
| 300 | 3×10²⁰ | −0.020 | +174 | +183 | +173 | +180 | +157 | 3.86×10¹⁷ |
| 300 | 10²¹ | +0.020 | +50 | +59 | +53 | +57 | +39 | 9.22×10¹⁷ |
| 600 | 10¹⁷ | −0.498 | +886 | +896 | +888 | +894 | +882 | 7.11×10¹³ |
| 600 | 3×10¹⁷ | −0.441 | +792 | +801 | +794 | +799 | +787 | 2.13×10¹⁴ |
| 600 | 10¹⁸ | −0.379 | +688 | +698 | +690 | +695 | +683 | 7.10×10¹⁴ |
| 600 | 3×10¹⁸ | −0.322 | +593 | +603 | +595 | +600 | +589 | 2.13×10¹⁵ |
| 600 | 10¹⁹ | −0.260 | +489 | +499 | +491 | +497 | +485 | 7.08×10¹⁵ |
| 600 | 3×10¹⁹ | −0.202 | +394 | +404 | +396 | +401 | +390 | 2.11×10¹⁶ |
| 600 | 10²⁰ | −0.139 | +289 | +299 | +291 | +296 | +285 | 6.86×10¹⁶ |
| 600 | 3×10²⁰ | −0.079 | +189 | +200 | +192 | +197 | +186 | 1.91×10¹⁷ |
| 600 | 10²¹ | −0.002 | +64 | +80 | +69 | +76 | +66 | 4.79×10¹⁷ |
| 900 | 10¹⁷ | −0.770 | +895 | +912 | +900 | +908 | +900 | 4.62×10¹³ |
| 900 | 3×10¹⁷ | −0.685 | +800 | +817 | +806 | +813 | +805 | 1.39×10¹⁴ |
| 900 | 10¹⁸ | −0.591 | +697 | +714 | +702 | +710 | +701 | 4.62×10¹⁴ |
| 900 | 3×10¹⁸ | −0.506 | +602 | +619 | +607 | +615 | +607 | 1.38×10¹⁵ |
| 900 | 10¹⁹ | −0.412 | +498 | +515 | +504 | +511 | +503 | 4.60×10¹⁵ |
| 900 | 3×10¹⁹ | −0.327 | +403 | +420 | +409 | +416 | +408 | 1.37×10¹⁶ |
| 900 | 10²⁰ | −0.232 | +298 | +315 | +303 | +311 | +303 | 4.48×10¹⁶ |
| 900 | 3×10²⁰ | −0.142 | +198 | +218 | +205 | +213 | +205 | 1.26×10¹⁷ |
| 900 | 10²¹ | −0.031 | +77 | +105 | +87 | +98 | +90 | 3.30×10¹⁷ |

With four different tenths of the k-points left out of the fit, the mean S at 300 K and 10¹⁹ holes per cm³ is +479.7, +479.6, +479.7 and +479.6.

With electrons, which are too heavy for band transport, so that these are formal values, BoltzTraP2's sums give the following, with S in μV/K:

| T (K) | Net doping per cm³ | Fermi level into the band (eV) | S xx | S yy | S zz | Mean S | Mean S in the second model | σ/τ (S/(m s)) |
| --- | --- | --- | --- | --- | --- | --- | --- | --- |
| 300 | 10¹⁷ | −0.207 | −833 | −861 | −860 | −856 | −807 | 4.19×10¹⁴ |
| 300 | 3×10¹⁷ | −0.178 | −738 | −767 | −765 | −761 | −712 | 1.26×10¹⁵ |
| 300 | 10¹⁸ | −0.147 | −635 | −663 | −661 | −657 | −609 | 4.19×10¹⁵ |
| 300 | 3×10¹⁸ | −0.119 | −540 | −568 | −567 | −563 | −514 | 1.26×10¹⁶ |
| 300 | 10¹⁹ | −0.087 | −436 | −464 | −463 | −459 | −411 | 4.17×10¹⁶ |
| 300 | 3×10¹⁹ | −0.058 | −342 | −370 | −368 | −364 | −316 | 1.24×10¹⁷ |
| 300 | 10²⁰ | −0.025 | −239 | −266 | −264 | −261 | −215 | 4.01×10¹⁷ |
| 300 | 3×10²⁰ | +0.008 | −145 | −170 | −168 | −165 | −123 | 1.10×10¹⁸ |
| 300 | 10²¹ | +0.055 | −39 | −55 | −50 | −51 | −19 | 2.60×10¹⁸ |
| 600 | 10¹⁷ | −0.468 | −904 | −895 | −893 | −897 | −867 | 2.22×10¹⁴ |
| 600 | 3×10¹⁷ | −0.411 | −810 | −800 | −798 | −803 | −773 | 6.66×10¹⁴ |
| 600 | 10¹⁸ | −0.349 | −707 | −696 | −694 | −699 | −669 | 2.22×10¹⁵ |
| 600 | 3×10¹⁸ | −0.292 | −613 | −602 | −600 | −604 | −575 | 6.65×10¹⁵ |
| 600 | 10¹⁹ | −0.230 | −509 | −498 | −496 | −501 | −471 | 2.21×10¹⁶ |
| 600 | 3×10¹⁹ | −0.173 | −415 | −403 | −401 | −406 | −376 | 6.59×10¹⁶ |
| 600 | 10²⁰ | −0.109 | −312 | −298 | −296 | −301 | −272 | 2.14×10¹⁷ |
| 600 | 3×10²⁰ | −0.048 | −219 | −201 | −198 | −205 | −176 | 5.97×10¹⁷ |
| 600 | 10²¹ | +0.030 | −130 | −86 | −84 | −96 | −68 | 1.51×10¹⁸ |
| 900 | 10¹⁷ | −0.744 | −991 | −926 | −927 | −943 | −917 | 1.47×10¹⁴ |
| 900 | 3×10¹⁷ | −0.659 | −897 | −831 | −833 | −849 | −822 | 4.41×10¹⁴ |
| 900 | 10¹⁸ | −0.566 | −794 | −727 | −729 | −745 | −719 | 1.47×10¹⁵ |
| 900 | 3×10¹⁸ | −0.481 | −699 | −633 | −634 | −651 | −624 | 4.41×10¹⁵ |
| 900 | 10¹⁹ | −0.387 | −596 | −529 | −530 | −547 | −520 | 1.47×10¹⁶ |
| 900 | 3×10¹⁹ | −0.302 | −501 | −434 | −436 | −452 | −426 | 4.37×10¹⁶ |
| 900 | 10²⁰ | −0.207 | −399 | −330 | −332 | −349 | −322 | 1.43×10¹⁷ |
| 900 | 3×10²⁰ | −0.117 | −310 | −234 | −236 | −255 | −229 | 4.07×10¹⁷ |
| 900 | 10²¹ | −0.009 | −228 | −129 | −133 | −158 | −133 | 1.13×10¹⁸ |

With four different tenths of the k-points left out of the fit, the mean S at 300 K and 10¹⁹ electrons per cm³ is −458.6, −458.5, −458.8 and −458.9.

### Limits

The error bar on a Seebeck coefficient from the bands alone is its largest change when a tenth of the k-points is left out of the fit. That covers the sampling alone, and not the functional or the model. Spin–orbit coupling is left out of S159, though heavy elements make up much of a band edge in the run that relaxed the cell, so that side's mass is uncertain. No power factor is given for holes. The holes' conductivity mass is over 3 electron masses, so they would go only about an atomic spacing between collisions, and band transport doesn't describe them. No power factor is given for electrons. The electrons' conductivity mass is over 3 electron masses, so they would go only about an atomic spacing between collisions, and band transport doesn't describe them. The holes are so heavy that they may hop, and the Seebeck coefficient of a band then doesn't apply. The electrons are so heavy that they may hop, and the Seebeck coefficient of a band then doesn't apply. The bands are taken as rigid, and as they are at 0 K. Whether the crystal can be doped so far, or survives these temperatures, isn't decided here.
